# Simulated properties of SiMo3H22, polymorph S1

The nominal charges in SiMo3H22 are Si +4, Mo +6 and H -1. A structure search gave the polymorphs and their orderings their names. “The learned potential” is the interatomic potential of that search. These logs supplement a report on the compound, whose other calculations supply the inputs that aren't derived here.

S1, an ordered state, as relaxed in r²SCAN+rVV10 with no U, in fractional coordinates:
P1; a 2.943, b 5.048, c 37.220, α 86.6, β 89.8, γ 90.0
Si 0.156 0.975 0.117
Si 0.665 0.575 0.891
Mo 0.661 0.486 0.002
Mo 0.663 0.188 0.941
Mo 0.658 0.130 0.066
Mo 0.163 0.684 0.942
Mo 0.159 0.632 0.067
Mo 0.161 0.985 0.005
H 0.160 0.312 0.035
H 0.164 0.024 0.917
H 0.162 0.331 0.971
H 0.658 0.447 0.091
H 0.666 0.252 0.891
H 0.660 0.801 0.037
H 0.157 0.652 0.117
H 0.662 0.840 0.973
H 0.920 0.130 0.664
H 0.984 0.299 0.409
H 0.039 0.708 0.554
H 0.532 0.757 0.468
H 0.011 0.249 0.493
H 0.054 0.226 0.674
H 0.846 0.388 0.420
H 0.890 0.309 0.508
H 0.416 0.843 0.454
H 0.127 0.798 0.539
H 0.286 0.811 0.380
H 0.596 0.272 0.587
H 0.743 0.109 0.748
H 0.559 0.350 0.323
H 0.539 0.659 0.635
H 0.091 0.470 0.255
H 0.171 0.861 0.301
H 0.443 0.604 0.715
H 0.095 0.070 0.825
H 0.693 0.428 0.335
H 0.636 0.755 0.621
H 0.724 0.503 0.181
H 0.603 0.171 0.762
H 0.715 0.981 0.215
H 0.206 0.598 0.796
H 0.236 0.386 0.243
H 0.084 0.643 0.779
H 0.039 0.952 0.289
H 0.313 0.709 0.704
H 0.604 0.410 0.170
H 0.467 0.188 0.575
H 0.571 0.898 0.228
H 0.240 0.121 0.839
H 0.425 0.918 0.371
H 0.667 0.616 0.851
H 0.155 0.983 0.157
Si has 2 H at 1.49–1.63 Å; Mo has 4 or 6 H at 1.87–2.11 Å; H–H contacts of 0.74–0.75 Å; Si–Mo contacts of 2.48 Å; Mo–Mo contacts of 2.81–2.92 Å.
By those neighbours, no two Si share an anion; the Mo polyhedra share corners and edges with one another and form sheets. All the bonds between cations and anions together form isolated groups and sheets.

A calculation below may use another cell or other axes, or relax the structure again.

## Charges and bonding of SiMo3H22 in polymorph S1

It is one ordered structure, in space group P1.

Bader's analysis divides space at the surfaces across which the electron density has no gradient, so that each nucleus has a basin. The basins were found in the density of all electrons, rebuilt from the projector-augmented waves, with the weights of Yu and Trinkle in critic2. The smooth valence density was then added up in them, since a grid can't resolve the cusps at the nuclei.

The cell has 52 atoms, and these vectors in Å, which fix the axes x, y and z and all fractional coordinates: a₁ = (2.9428, 0.0001, 0.0001); a₂ = (0.0007, 5.0478, 0.0048); a₃ = (0.1114, 2.1998, 37.1544). The density is that of r²SCAN+rVV10 in VASP at 600 eV, on an 11×7×1 mesh of k-points, and is tabulated on a grid of 48×80×540 points.

```
       N       E                     dE             d eps       ncg     rms          rms(c)
DAV:   1    -0.328421357969E+03   -0.32842E+03   -0.93657E+00 12280   0.143E+01    0.593E+00
DAV:   2    -0.332743347243E+03   -0.43220E+01   -0.50752E+01 14752   0.215E+01    0.128E+01
DAV:   3    -0.326631372190E+03    0.61120E+01   -0.27698E+01 14904   0.122E+01    0.256E+00
DAV:   4    -0.327040752319E+03   -0.40938E+00   -0.91631E-01 13928   0.409E+00    0.194E+00
DAV:   5    -0.327051544450E+03   -0.10792E-01   -0.98035E-02 14224   0.149E+00    0.159E+00
DAV:   6    -0.327040614749E+03    0.10930E-01   -0.14937E-02 15136   0.739E-01    0.105E+00
DAV:   7    -0.327035786887E+03    0.48279E-02   -0.50466E-02 15080   0.167E+00    0.660E-01
DAV:   8    -0.327023023098E+03    0.12764E-01   -0.29483E-02 14616   0.125E+00    0.311E-01
DAV:   9    -0.327021819452E+03    0.12036E-02   -0.46397E-03 13664   0.332E-01    0.190E-01
DAV:  10    -0.327020009257E+03    0.18102E-02   -0.12947E-03 14712   0.241E-01    0.129E-01
DAV:  11    -0.327017090529E+03    0.29187E-02   -0.86062E-04 15416   0.227E-01    0.948E-02
DAV:  12    -0.327013767231E+03    0.33233E-02   -0.78413E-04 14144   0.218E-01    0.128E-01
DAV:  13    -0.327011220936E+03    0.25463E-02   -0.94255E-04 12480   0.198E-01    0.113E-01
DAV:  14    -0.327009305176E+03    0.19158E-02   -0.10323E-03 13384   0.252E-01    0.826E-02
DAV:  15    -0.327007703794E+03    0.16014E-02   -0.79292E-04 13328   0.235E-01    0.395E-02
DAV:  16    -0.327006654333E+03    0.10495E-02   -0.83245E-04 12088   0.158E-01    0.412E-02
DAV:  17    -0.327005668081E+03    0.98625E-03   -0.31062E-04 12008   0.142E-01    0.444E-02
DAV:  18    -0.327005076281E+03    0.59180E-03   -0.58016E-04  9712   0.111E-01    0.328E-02
DAV:  19    -0.327004172425E+03    0.90386E-03   -0.28828E-04 13032   0.152E-01    0.268E-02
DAV:  20    -0.327003572010E+03    0.60042E-03   -0.30753E-04 10288   0.147E-01    0.390E-02
DAV:  21    -0.327003557047E+03    0.14962E-04   -0.10320E-03  8616   0.748E-02    0.290E-02
DAV:  22    -0.327003456093E+03    0.10095E-03   -0.72377E-05  9848   0.408E-02    0.205E-02
DAV:  23    -0.327003200806E+03    0.25529E-03   -0.10978E-04 10048   0.986E-02    0.142E-02
DAV:  24    -0.327003167406E+03    0.33401E-04   -0.14705E-04  8760   0.389E-02    0.144E-02
DAV:  25    -0.327003146615E+03    0.20791E-04   -0.49021E-05  9280   0.223E-02    0.109E-02
DAV:  26    -0.327003096805E+03    0.49810E-04   -0.17691E-05  8384   0.383E-02    0.748E-03
DAV:  27    -0.327003071794E+03    0.25010E-04   -0.15253E-05  8616   0.258E-02    0.100E-02
DAV:  28    -0.327003066425E+03    0.53686E-05   -0.30960E-05  8400   0.161E-02
   1 F= -.32700307E+03 E0= -.32698757E+03  d E =-.310017E-01
```

This is critic2's table, with the atoms in order of atomic number. Volumes are in bohr³, each of 0.14818 Å³. The last column has the valence electrons in each basin, and the columns cp, ncp and mult, which label the sites, aren't used. Nor are Pop and Lap, the sums of the whole density and its Laplacian, which the cusps spoil.

```
* Integrated atomic properties
# Integrable properties 1 to 4
# Id   cp   ncp   Name  Z   mult     Volume            Pop             Lap          electrons
  1    1    1      H    1   --   2.39636174E+01  1.47952041E+00  1.69329726E-02  1.47956271E+00
  2    2    2      H    1   --   3.73644910E+01  1.41845312E+00 -1.74111650E-01  1.41849405E+00
  3    3    3      H    1   --   2.35102306E+01  1.48550697E+00 -6.98258086E-02  1.48552298E+00
  4    4    4      H    1   --   3.73664317E+01  1.41849879E+00 -2.24246220E-02  1.41855457E+00
  5    5    5      H    1   --   5.46459856E+01  1.57895251E+00 -1.56075640E-01  1.57644639E+00
  6    6    6      H    1   --   2.35282842E+01  1.48599786E+00 -3.77480247E-02  1.48603792E+00
  7    7    7      H    1   --   5.46983150E+01  1.57402530E+00 -9.82690938E-02  1.57149248E+00
  8    8    8      H    1   --   2.39619955E+01  1.47948820E+00  2.45971200E-02  1.47950617E+00
  9    9    9      H    1   --   7.96425547E+01  1.00288451E+00 -1.69895195E-02  1.00264488E+00
  10   10   10     H    1   --   7.97168391E+01  9.97056591E-01  2.47445447E-03  9.97188165E-01
  11   11   11     H    1   --   7.65094887E+01  1.00693363E+00  1.08902760E-03  1.00675916E+00
  12   12   12     H    1   --   8.03026569E+01  1.01329914E+00  1.41566654E-03  1.01338655E+00
  13   13   13     H    1   --   7.88369599E+01  1.00738183E+00  4.42225847E-03  1.00738489E+00
  14   14   14     H    1   --   7.87975833E+01  9.97261888E-01 -9.58879020E-03  9.97025230E-01
  15   15   15     H    1   --   7.93719828E+01  1.00308923E+00 -7.05524163E-03  1.00319367E+00
  16   16   16     H    1   --   7.75601755E+01  9.92924976E-01  6.96449788E-04  9.92787240E-01
  17   17   17     H    1   --   8.00443950E+01  9.86218339E-01 -6.33975815E-03  9.86245946E-01
  18   18   18     H    1   --   7.77678587E+01  9.92901768E-01  1.10365734E-03  9.92649637E-01
  19   19   19     H    1   --   7.83934877E+01  1.01181899E+00  8.91839804E-03  1.01195597E+00
  20   20   20     H    1   --   7.93767814E+01  1.00090561E+00  2.30355569E-02  1.00063820E+00
  21   21   21     H    1   --   7.78316569E+01  9.96667111E-01  6.39235167E-02  9.96542786E-01
  22   22   22     H    1   --   7.60397065E+01  1.01706586E+00  3.08502720E-03  1.01718444E+00
  23   23   23     H    1   --   7.81560933E+01  1.00590967E+00 -1.63505826E-02  1.00567755E+00
  24   24   24     H    1   --   7.17022959E+01  9.94149615E-01 -3.35530728E-02  9.94225114E-01
  25   25   25     H    1   --   7.27611823E+01  9.96181478E-01  3.92925494E-02  9.96194583E-01
  26   26   26     H    1   --   7.40048256E+01  9.84540083E-01  1.26904421E-02  9.84346595E-01
  27   27   27     H    1   --   6.67938131E+01  9.84158533E-01 -2.86484872E-02  9.84113370E-01
  28   28   28     H    1   --   7.74502507E+01  9.82955044E-01 -1.04270692E-03  9.82869247E-01
  29   29   29     H    1   --   7.73265419E+01  9.94196982E-01 -2.80542734E-03  9.93867754E-01
  30   30   30     H    1   --   6.62494931E+01  1.00152085E+00 -1.01543378E-02  1.00159282E+00
  31   31   31     H    1   --   7.29247094E+01  1.00314139E+00 -1.73898250E-02  1.00315937E+00
  32   32   32     H    1   --   6.62127672E+01  9.96792272E-01 -5.24298333E-02  9.96867788E-01
  33   33   33     H    1   --   6.68257440E+01  9.95091099E-01 -2.84182562E-02  9.95057548E-01
  34   34   34     H    1   --   6.98016269E+01  1.00584879E+00 -1.11865310E-03  1.00598207E+00
  35   35   35     H    1   --   7.22827965E+01  1.00771586E+00 -1.24407328E-02  1.00770164E+00
  36   36   36     H    1   --   7.21154252E+01  1.00428718E+00 -4.37524788E-03  1.00429508E+00
  37   37   37     H    1   --   7.68918547E+01  1.01521042E+00  3.27842269E-03  1.01512040E+00
  38   38   38     H    1   --   6.04472284E+01  1.00310335E+00  1.69317911E-02  1.00315431E+00
  39   39   39     H    1   --   7.60186431E+01  9.99333103E-01 -3.95157127E-03  9.99067809E-01
  40   40   40     H    1   --   6.82118348E+01  1.00512993E+00  1.28740754E-02  1.00524507E+00
  41   41   41     H    1   --   6.17575618E+01  1.02031902E+00  1.54522841E-01  1.02042375E+00
  42   42   42     H    1   --   7.64968608E+01  9.87868681E-01 -1.21254916E-02  9.87930971E-01
  43   43   43     H    1   --   8.52948165E+01  1.61949764E+00  4.35103622E-01  1.61479272E+00
  44   44   44     H    1   --   8.62375885E+01  1.62331438E+00  6.82423094E-02  1.61862378E+00
  45   45   45     Si   14  --   9.06609154E+01  1.31141128E+01 -5.47968095E-01  3.01092466E+00
  46   46   46     Si   14  --   9.12543493E+01  1.31915326E+01 -7.82606969E-01  3.01116275E+00
  47   47   47     Mo   42  --   9.31317266E+01  4.02653846E+01 -1.47911019E-01  1.35373489E+01
  48   48   48     Mo   42  --   9.30757892E+01  4.22505212E+01  6.38594689E-01  1.32795411E+01
  49   49   49     Mo   42  --   9.71705147E+01  3.99480145E+01  4.70876762E-02  1.35892519E+01
  50   50   50     Mo   42  --   9.74161655E+01  4.02894240E+01 -1.83714341E-02  1.35910674E+01
  51   51   51     Mo   42  --   9.32482982E+01  3.97919600E+01  6.06719139E-01  1.32813435E+01
  52   52   52     Mo   42  --   9.31480355E+01  4.15769875E+01  1.33058228E-01  1.35378463E+01
------------------------------------------------------------------------------------------------
  Sum                            3.72430123E+03  3.19605055E+02 -5.78584403E-12  1.36000000E+02
```

critic2 took 8.3 s, reading the grids included, with 16 threads (AMD EPYC).

The basins hold 136.000 of the cell's 136 valence electrons, and fill 551.88 of its 551.88 Å³. An atom's charge is the valence count that the calculation gives it, less the electrons N in its basin. Its radius is that of a sphere of the basin's volume.

| Site | Atoms | Fractional position | Valence | N | Charge (e) | Volume (Å³) | Radius (Å) |
| --- | --- | --- | --- | --- | --- | --- | --- |
| Si1 | 1 | 0.156 0.975 0.117 | 4 | 3.011 | +0.989 | 13.43 | 1.47 |
| Si2 | 1 | 0.665 0.575 0.891 | 4 | 3.011 | +0.989 | 13.52 | 1.48 |
| Mo1 | 1 | 0.661 0.486 0.003 | 14 | 13.537 | +0.463 | 13.80 | 1.49 |
| Mo2 | 1 | 0.663 0.188 0.941 | 14 | 13.280 | +0.720 | 13.79 | 1.49 |
| Mo3 | 1 | 0.658 0.130 0.066 | 14 | 13.589 | +0.411 | 14.40 | 1.51 |
| Mo4 | 1 | 0.163 0.684 0.942 | 14 | 13.591 | +0.409 | 14.44 | 1.51 |
| Mo5 | 1 | 0.159 0.632 0.067 | 14 | 13.281 | +0.719 | 13.82 | 1.49 |
| Mo6 | 1 | 0.161 0.985 0.005 | 14 | 13.538 | +0.462 | 13.80 | 1.49 |
| H1 | 1 | 0.160 0.312 0.035 | 1 | 1.480 | -0.480 | 3.55 | 0.95 |
| H2 | 1 | 0.164 0.024 0.917 | 1 | 1.419 | -0.419 | 5.54 | 1.10 |
| H3 | 1 | 0.162 0.331 0.971 | 1 | 1.486 | -0.486 | 3.48 | 0.94 |
| H4 | 1 | 0.658 0.447 0.091 | 1 | 1.419 | -0.419 | 5.54 | 1.10 |
| H5 | 1 | 0.666 0.252 0.891 | 1 | 1.576 | -0.576 | 8.10 | 1.25 |
| H6 | 1 | 0.660 0.801 0.037 | 1 | 1.486 | -0.486 | 3.49 | 0.94 |
| H7 | 1 | 0.157 0.652 0.117 | 1 | 1.571 | -0.571 | 8.11 | 1.25 |
| H8 | 1 | 0.662 0.840 0.973 | 1 | 1.480 | -0.480 | 3.55 | 0.95 |
| H9 | 1 | 0.920 0.130 0.664 | 1 | 1.003 | -0.003 | 11.80 | 1.41 |
| H10 | 1 | 0.984 0.299 0.409 | 1 | 0.997 | +0.003 | 11.81 | 1.41 |
| H11 | 1 | 0.039 0.708 0.554 | 1 | 1.007 | -0.007 | 11.34 | 1.39 |
| H12 | 1 | 0.532 0.757 0.468 | 1 | 1.013 | -0.013 | 11.90 | 1.42 |
| H13 | 1 | 0.011 0.249 0.493 | 1 | 1.007 | -0.007 | 11.68 | 1.41 |
| H14 | 1 | 0.054 0.226 0.674 | 1 | 0.997 | +0.003 | 11.68 | 1.41 |
| H15 | 1 | 0.846 0.388 0.420 | 1 | 1.003 | -0.003 | 11.76 | 1.41 |
| H16 | 1 | 0.890 0.309 0.508 | 1 | 0.993 | +0.007 | 11.49 | 1.40 |
| H17 | 1 | 0.416 0.843 0.454 | 1 | 0.986 | +0.014 | 11.86 | 1.41 |
| H18 | 1 | 0.127 0.798 0.539 | 1 | 0.993 | +0.007 | 11.52 | 1.40 |
| H19 | 1 | 0.286 0.811 0.380 | 1 | 1.012 | -0.012 | 11.62 | 1.40 |
| H20 | 1 | 0.596 0.272 0.587 | 1 | 1.001 | -0.001 | 11.76 | 1.41 |
| H21 | 1 | 0.743 0.109 0.748 | 1 | 0.997 | +0.003 | 11.53 | 1.40 |
| H22 | 1 | 0.559 0.350 0.323 | 1 | 1.017 | -0.017 | 11.27 | 1.39 |
| H23 | 1 | 0.539 0.659 0.635 | 1 | 1.006 | -0.006 | 11.58 | 1.40 |
| H24 | 1 | 0.091 0.470 0.255 | 1 | 0.994 | +0.006 | 10.63 | 1.36 |
| H25 | 1 | 0.171 0.861 0.301 | 1 | 0.996 | +0.004 | 10.78 | 1.37 |
| H26 | 1 | 0.443 0.604 0.715 | 1 | 0.984 | +0.016 | 10.97 | 1.38 |
| H27 | 1 | 0.095 0.070 0.825 | 1 | 0.984 | +0.016 | 9.90 | 1.33 |
| H28 | 1 | 0.693 0.428 0.335 | 1 | 0.983 | +0.017 | 11.48 | 1.40 |
| H29 | 1 | 0.636 0.755 0.621 | 1 | 0.994 | +0.006 | 11.46 | 1.40 |
| H30 | 1 | 0.724 0.503 0.181 | 1 | 1.002 | -0.002 | 9.82 | 1.33 |
| H31 | 1 | 0.603 0.171 0.762 | 1 | 1.003 | -0.003 | 10.81 | 1.37 |
| H32 | 1 | 0.715 0.981 0.215 | 1 | 0.997 | +0.003 | 9.81 | 1.33 |
| H33 | 1 | 0.206 0.598 0.796 | 1 | 0.995 | +0.005 | 9.90 | 1.33 |
| H34 | 1 | 0.235 0.386 0.243 | 1 | 1.006 | -0.006 | 10.34 | 1.35 |
| H35 | 1 | 0.084 0.643 0.779 | 1 | 1.008 | -0.008 | 10.71 | 1.37 |
| H36 | 1 | 0.039 0.952 0.289 | 1 | 1.004 | -0.004 | 10.69 | 1.37 |
| H37 | 1 | 0.313 0.709 0.704 | 1 | 1.015 | -0.015 | 11.39 | 1.40 |
| H38 | 1 | 0.604 0.410 0.170 | 1 | 1.003 | -0.003 | 8.96 | 1.29 |
| H39 | 1 | 0.467 0.188 0.575 | 1 | 0.999 | +0.001 | 11.26 | 1.39 |
| H40 | 1 | 0.571 0.898 0.228 | 1 | 1.005 | -0.005 | 10.11 | 1.34 |
| H41 | 1 | 0.240 0.121 0.839 | 1 | 1.020 | -0.020 | 9.15 | 1.30 |
| H42 | 1 | 0.425 0.918 0.371 | 1 | 0.988 | +0.012 | 11.34 | 1.39 |
| H43 | 1 | 0.666 0.616 0.851 | 1 | 1.615 | -0.615 | 12.64 | 1.45 |
| H44 | 1 | 0.155 0.983 0.157 | 1 | 1.619 | -0.619 | 12.78 | 1.45 |

For an error bar the charges were found again in r²SCAN with lighter settings: 500 eV, an 8×5×1 mesh, a grid of 36×60×450 points and no rVV10.

```
* Integrated atomic properties
# Integrable properties 1 to 4
# Id   cp   ncp   Name  Z   mult     Volume            Pop             Lap          electrons
  1    1    1      H    1   --   2.38362583E+01  1.47411172E+00  1.69293299E-01  1.47414139E+00
  2    2    2      H    1   --   3.70621944E+01  1.41505071E+00 -2.27341392E-01  1.41509774E+00
  3    3    3      H    1   --   2.33614989E+01  1.47908819E+00 -3.93215996E-02  1.47911374E+00
  4    4    4      H    1   --   3.70864032E+01  1.41536550E+00 -6.47845153E-02  1.41540102E+00
  5    5    5      H    1   --   5.47561219E+01  1.57615637E+00 -3.04784986E-03  1.57369510E+00
  6    6    6      H    1   --   2.33857616E+01  1.47989990E+00 -2.39855269E-01  1.47991105E+00
  7    7    7      H    1   --   5.47116646E+01  1.57226155E+00  1.53814389E+00  1.56986527E+00
  8    8    8      H    1   --   2.38320173E+01  1.47391285E+00  6.58136573E-03  1.47395738E+00
  9    9    9      H    1   --   7.91665989E+01  9.92873763E-01  2.29339084E-03  9.93225182E-01
  10   10   10     H    1   --   7.93942490E+01  9.98965970E-01 -3.48254117E-03  9.98941446E-01
  11   11   11     H    1   --   7.60752293E+01  1.00080309E+00  1.21450456E-02  1.00039622E+00
  12   12   12     H    1   --   7.78657050E+01  9.76521679E-01 -9.47838295E-03  9.75904098E-01
  13   13   13     H    1   --   7.71547759E+01  9.77944875E-01 -3.67748916E-03  9.77216777E-01
  14   14   14     H    1   --   7.91235818E+01  1.00699783E+00  1.92104374E-03  1.00745581E+00
  15   15   15     H    1   --   7.93513557E+01  1.00079344E+00 -1.44440668E-02  1.00074031E+00
  16   16   16     H    1   --   7.92271890E+01  1.02235539E+00  1.34889685E-02  1.02185040E+00
  17   17   17     H    1   --   8.26364227E+01  1.02322500E+00  2.60683046E-03  1.02288564E+00
  18   18   18     H    1   --   7.83187593E+01  9.99224780E-01  5.21430477E-03  9.98735599E-01
  19   19   19     H    1   --   7.62370291E+01  9.76153633E-01  5.82900385E-03  9.76352806E-01
  20   20   20     H    1   --   8.00481057E+01  1.01132030E+00  1.61674678E-02  1.01125542E+00
  21   21   21     H    1   --   7.74583801E+01  9.87235876E-01 -1.38474061E-03  9.87157333E-01
  22   22   22     H    1   --   7.53880058E+01  1.00874353E+00 -9.02903164E-03  1.00920667E+00
  23   23   23     H    1   --   7.84860607E+01  1.00947735E+00 -6.60741066E-02  1.00982711E+00
  24   24   24     H    1   --   7.34182389E+01  1.02331703E+00  3.24644109E-01  1.02338276E+00
  25   25   25     H    1   --   7.42351768E+01  1.01786578E+00 -2.75210295E-01  1.01829351E+00
  26   26   26     H    1   --   7.54404967E+01  1.00623473E+00  3.61155848E-02  1.00648427E+00
  27   27   27     H    1   --   6.58506173E+01  9.60438890E-01  1.12784155E-03  9.60252779E-01
  28   28   28     H    1   --   7.81338683E+01  9.91280547E-01  1.68822683E-02  9.91723149E-01
  29   29   29     H    1   --   7.71260546E+01  9.90539543E-01 -1.99297374E-02  9.90738785E-01
  30   30   30     H    1   --   6.78682025E+01  1.02793865E+00  1.99177580E-03  1.02805820E+00
  31   31   31     H    1   --   7.32796729E+01  1.01261942E+00 -5.68269034E-03  1.01250235E+00
  32   32   32     H    1   --   6.59022055E+01  9.90901869E-01 -5.81763816E-03  9.90590941E-01
  33   33   33     H    1   --   6.67107575E+01  9.93170835E-01 -9.35545125E-02  9.92885568E-01
  34   34   34     H    1   --   6.80327675E+01  9.76622815E-01  1.58088916E-02  9.76370161E-01
  35   35   35     H    1   --   7.23969681E+01  1.00937044E+00 -5.99462130E-02  1.00933165E+00
  36   36   36     H    1   --   7.06266811E+01  9.82398685E-01 -5.11764716E-02  9.82546806E-01
  37   37   37     H    1   --   7.57064800E+01  9.93836073E-01  1.21449101E-01  9.94091241E-01
  38   38   38     H    1   --   5.88139918E+01  9.76338072E-01  1.08440727E-01  9.76050509E-01
  39   39   39     H    1   --   7.52635578E+01  9.88761806E-01 -6.12892323E-03  9.88494632E-01
  40   40   40     H    1   --   6.85626335E+01  1.01111399E+00  7.75716129E-03  1.01108073E+00
  41   41   41     H    1   --   6.27296686E+01  1.04388783E+00  7.45330763E-02  1.04396973E+00
  42   42   42     H    1   --   7.87452392E+01  1.02374667E+00  3.29511968E-03  1.02421494E+00
  43   43   43     H    1   --   8.57221774E+01  1.61333946E+00 -4.80369476E-02  1.60888106E+00
  44   44   44     H    1   --   8.70716474E+01  1.62487965E+00 -1.51759256E-02  1.62044255E+00
  45   45   45     Si   14  --   9.08269469E+01  1.23750235E+01 -1.24148047E-01  3.02120964E+00
  46   46   46     Si   14  --   9.16272780E+01  1.29559068E+01  1.40363169E-01  3.02902292E+00
  47   47   47     Mo   42  --   9.32170540E+01  4.27396091E+01  4.71953241E-01  1.35405144E+01
  48   48   48     Mo   42  --   9.28417802E+01  3.95750063E+01 -2.10483864E-02  1.32816628E+01
  49   49   49     Mo   42  --   9.68346390E+01  3.98845178E+01  5.67839290E-02  1.35891366E+01
  50   50   50     Mo   42  --   9.70944828E+01  5.95645220E+01  2.44184474E-01  1.35913558E+01
  51   51   51     Mo   42  --   9.30275050E+01  4.25370868E+01 -1.52683725E+00  1.32835228E+01
  52   52   52     Mo   42  --   9.32310681E+01  3.99994389E+01 -4.64401059E-01  1.35408552E+01
------------------------------------------------------------------------------------------------
  Sum                            3.72430123E+03  3.38768197E+02 -4.90241181E-12  1.36000000E+02
```

critic2 took 3.5 s, reading the grids included, with 16 threads (AMD EPYC).

The error bar is the size of the change in each element's mean. It covers the settings, but neither the functional nor the choice of how to divide space.

| Element | First run (e) | Lighter settings (e) | ± |
| --- | --- | --- | --- |
| Si | +0.989 | +0.975 | 0.014 |
| Mo | +0.531 | +0.529 | 0.002 |
| H | -0.117 | -0.116 | 0.001 |

Hirshfeld's rule divides space otherwise. It shares the density at each point among the atoms in proportion to their free, neutral densities, and usually gives smaller charges. Here it was applied to the smooth valence density of the first run.

```
* Integrated atomic properties
# Integrable properties 1 to 4
# Id   cp   ncp   Name  Z   mult     Volume            Pop             Lap          electrons
  1    1    1      H    1   --   1.70873190E+01  1.12965343E+00  5.24598295E-01  1.12438880E+00
  2    2    2      H    1   --   2.64647678E+01  1.10775132E+00  3.03217073E-01  1.10320430E+00
  3    3    3      H    1   --   1.67715013E+01  1.13308808E+00  5.37777196E-01  1.12755251E+00
  4    4    4      H    1   --   2.64522323E+01  1.10757248E+00  3.03866884E-01  1.10304832E+00
  5    5    5      H    1   --   3.45045431E+01  1.06647761E+00  1.12703872E-01  1.05502376E+00
  6    6    6      H    1   --   1.67737503E+01  1.13302852E+00  5.37704545E-01  1.12751262E+00
  7    7    7      H    1   --   3.48603451E+01  1.06511443E+00  1.19786595E-01  1.05358083E+00
  8    8    8      H    1   --   1.70865107E+01  1.12967944E+00  5.24194517E-01  1.12439747E+00
  9    9    9      H    1   --   7.91568390E+01  9.99607972E-01  6.03020891E-04  9.99356488E-01
  10   10   10     H    1   --   7.92966426E+01  1.00026675E+00 -1.95072155E-03  1.00040233E+00
  11   11   11     H    1   --   7.65110975E+01  1.00047059E+00 -3.23944296E-04  1.00026005E+00
  12   12   12     H    1   --   7.96613321E+01  9.99238287E-01  6.32711860E-04  9.99253468E-01
  13   13   13     H    1   --   7.88940518E+01  1.00051924E+00  1.61498882E-03  1.00047621E+00
  14   14   14     H    1   --   7.84946005E+01  1.00028212E+00 -1.37791883E-03  1.00006339E+00
  15   15   15     H    1   --   7.92928875E+01  9.99439180E-01  8.23554548E-04  9.99529357E-01
  16   16   16     H    1   --   7.80095334E+01  1.00067418E+00  1.26465325E-03  1.00057800E+00
  17   17   17     H    1   --   8.05823502E+01  9.99950409E-01 -1.76930313E-03  1.00004060E+00
  18   18   18     H    1   --   7.79160388E+01  9.99393771E-01  4.44227176E-04  9.99179540E-01
  19   19   19     H    1   --   7.77550864E+01  9.99891462E-01 -2.18135980E-03  9.99974728E-01
  20   20   20     H    1   --   7.88212823E+01  1.00049528E+00 -1.32581156E-03  1.00022936E+00
  21   21   21     H    1   --   7.68530439E+01  1.00021858E+00 -3.83477855E-03  1.00013166E+00
  22   22   22     H    1   --   7.54242459E+01  9.99559900E-01  1.65745441E-03  9.99582813E-01
  23   23   23     H    1   --   7.80692303E+01  1.00030463E+00  6.55937020E-04  1.00003545E+00
  24   24   24     H    1   --   7.14937105E+01  9.99969288E-01 -1.64892470E-03  1.00007390E+00
  25   25   25     H    1   --   7.33957752E+01  1.00063147E+00  1.55549438E-03  1.00066773E+00
  26   26   26     H    1   --   7.50979577E+01  9.99256802E-01 -5.17139736E-04  9.99135369E-01
  27   27   27     H    1   --   6.70000546E+01  9.98033590E-01 -1.26058126E-03  9.98009055E-01
  28   28   28     H    1   --   7.75888097E+01  1.00012544E+00 -2.01198398E-03  1.00014914E+00
  29   29   29     H    1   --   7.78607729E+01  9.99933441E-01 -3.00017343E-04  9.99646867E-01
  30   30   30     H    1   --   6.54919188E+01  9.98768667E-01 -2.98695726E-03  9.98759410E-01
  31   31   31     H    1   --   7.33577957E+01  9.99048211E-01  2.76706703E-03  9.99025040E-01
  32   32   32     H    1   --   6.68738397E+01  1.00279328E+00 -1.97111007E-03  1.00287465E+00
  33   33   33     H    1   --   6.83563094E+01  1.00457382E+00  2.28032585E-03  1.00454869E+00
  34   34   34     H    1   --   6.97613594E+01  1.00007888E+00  1.56629706E-03  1.00017339E+00
  35   35   35     H    1   --   7.17385043E+01  1.00161035E+00  1.23093079E-03  1.00156338E+00
  36   36   36     H    1   --   7.18706153E+01  1.00076840E+00  1.28387883E-03  1.00076700E+00
  37   37   37     H    1   --   7.59779008E+01  9.99893185E-01 -2.44046553E-03  9.99728744E-01
  38   38   38     H    1   --   6.07677291E+01  1.00537285E+00 -1.45085460E-02  1.00531309E+00
  39   39   39     H    1   --   7.65594794E+01  1.00010081E+00  2.20299242E-03  9.99839572E-01
  40   40   40     H    1   --   6.80322370E+01  1.00021035E+00 -5.48416942E-04  1.00028610E+00
  41   41   41     H    1   --   6.08894530E+01  1.00589178E+00 -1.60923945E-02  1.00580892E+00
  42   42   42     H    1   --   7.73146119E+01  9.99256403E-01 -2.83248797E-04  9.99372780E-01
  43   43   43     H    1   --   5.27573496E+01  1.05287321E+00  2.77858311E-02  1.03740798E+00
  44   44   44     H    1   --   5.30345680E+01  1.05389285E+00  2.32637152E-02  1.03847314E+00
  45   45   45     Si   14  --   1.34190819E+02  1.40467938E+01  4.23882647E-01  3.98490802E+00
  46   46   46     Si   14  --   1.34589791E+02  1.41229340E+01  4.25597585E-01  3.98375582E+00
  47   47   47     Mo   42  --   1.00000738E+02  4.06106003E+01 -4.98999517E-01  1.38873072E+01
  48   48   48     Mo   42  --   1.10304892E+02  4.27650468E+01 -7.08342730E-01  1.37947310E+01
  49   49   49     Mo   42  --   1.07433534E+02  4.02492904E+01 -7.11672492E-01  1.38792761E+01
  50   50   50     Mo   42  --   1.07492838E+02  4.05886869E+01 -7.06469442E-01  1.38790733E+01
  51   51   51     Mo   42  --   1.10325760E+02  4.03042698E+01 -7.05006597E-01  1.37942205E+01
  52   52   52     Mo   42  --   1.00002871E+02  4.19216726E+01 -4.97137886E-01  1.38873020E+01
------------------------------------------------------------------------------------------------
  Sum                            3.72430123E+03  3.19605055E+02 -1.77579618E-11  1.36000000E+02
```

critic2 took 18.4 s, reading the grids included, with 16 threads (AMD EPYC).

| Element | Valence | Mean N | Hirshfeld charge (e) | Bader charge (e) |
| --- | --- | --- | --- | --- |
| Si | 4 | 3.984 | +0.016 | +0.989 |
| Mo | 14 | 13.854 | +0.146 | +0.531 |
| H | 1 | 1.021 | -0.021 | -0.117 |

The nominal charges are oxidation states that were assumed with the composition, and not calculated, so they need not be this structure's. Against them the mean Bader charges are Si +0.99 for +4 (25%), Mo +0.53 for +6 (9%) and H -0.12 for -1 (12%).

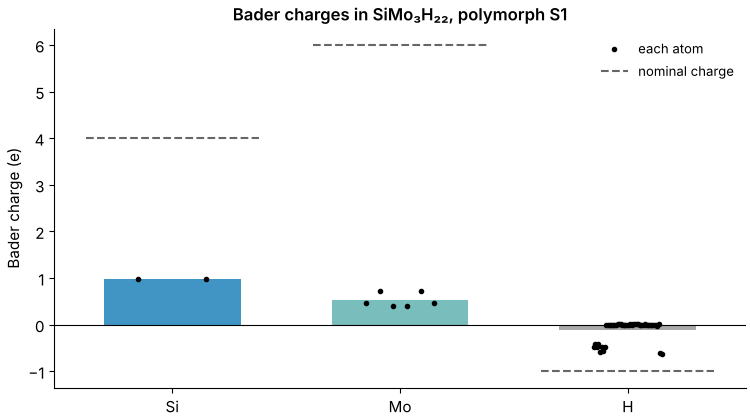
The Bader charge of each atom (dots) and each element's mean (bars), with the assumed nominal charges (dashed).

Neighbours are pairs with no third atom in the sphere that they span, and within 1.2 times either atom's nearest distance, with each distance scaled by the two covalent radii. A contact with under a fifth of the density of the densest one between the same elements is left out, as is one whose line dips twice. Along each pair's straight line the density of all electrons was interpolated, and its least value found. That lies close to the bond critical point of an unbent bond. It is low where closed shells touch, and higher where electrons are shared. Its place divides the distance into two radii.

| Pair | Distance (Å) | In the cell | Least density (e/Å³) | First radius (Å) | Second radius (Å) |
| --- | --- | --- | --- | --- | --- |
| H11–H18 | 0.743 | 1 | 1.851 | 0.37 | 0.37 |
| H12–H17 | 0.743 | 1 | 1.849 | 0.37 | 0.37 |
| H13–H16 | 0.743 | 1 | 1.851 | 0.37 | 0.37 |
| H20–H39 | 0.743 | 1 | 1.851 | 0.37 | 0.37 |
| H23–H29 | 0.743 | 1 | 1.851 | 0.37 | 0.37 |
| H10–H15 | 0.744 | 1 | 1.848 | 0.37 | 0.37 |
| H14–H9 | 0.744 | 1 | 1.848 | 0.37 | 0.37 |
| H19–H42 | 0.744 | 1 | 1.849 | 0.37 | 0.37 |
| H21–H31 | 0.744 | 1 | 1.845 | 0.37 | 0.37 |
| H22–H28 | 0.744 | 1 | 1.848 | 0.37 | 0.37 |
| H24–H34 | 0.744 | 1 | 1.846 | 0.37 | 0.37 |
| H25–H36 | 0.744 | 1 | 1.849 | 0.37 | 0.37 |
| H26–H37 | 0.744 | 1 | 1.849 | 0.37 | 0.37 |
| H32–H40 | 0.744 | 1 | 1.844 | 0.37 | 0.37 |
| H33–H35 | 0.744 | 1 | 1.845 | 0.37 | 0.37 |
| H30–H38 | 0.745 | 1 | 1.837 | 0.37 | 0.37 |
| H27–H41 | 0.746 | 1 | 1.836 | 0.37 | 0.37 |
| Si2–H43 | 1.488 | 1 | 0.849 | 0.74 | 0.74 |
| Si1–H44 | 1.489 | 1 | 0.846 | 0.74 | 0.74 |
| Si1–H7 | 1.627 | 1 | 0.606 | 0.78 | 0.85 |
| Si2–H5 | 1.630 | 1 | 0.602 | 0.78 | 0.85 |
| Si1–Mo3 | 2.480 | 2 | 0.481 | 1.17 | 1.31 |
| Si2–Mo4 | 2.480 | 1 | 0.481 | 1.17 | 1.31 |
| Si2–Mo4 | 2.481 | 1 | 0.481 | 1.17 | 1.31 |
| Mo2–H5 | 1.873 | 1 | 0.540 | 1.18 | 0.69 |
| Mo5–H7 | 1.874 | 1 | 0.540 | 1.18 | 0.69 |
| Mo3–H4 | 1.896 | 1 | 0.480 | 1.18 | 0.72 |
| Mo4–H2 | 1.896 | 1 | 0.480 | 1.18 | 0.72 |
| Mo2–H2 | 1.933 | 2 | 0.459 | 1.20 | 0.73 |
| Mo5–H4 | 1.933 | 2 | 0.459 | 1.20 | 0.73 |
| Mo2–H3 | 1.995 | 2 | 0.406 | 1.24 | 0.76 |
| Mo5–H6 | 1.995 | 2 | 0.406 | 1.24 | 0.76 |
| Mo3–H6 | 2.024 | 1 | 0.381 | 1.23 | 0.79 |
| Mo4–H3 | 2.024 | 1 | 0.381 | 1.23 | 0.79 |
| Mo1–H8 | 2.040 | 1 | 0.389 | 1.26 | 0.78 |
| Mo6–H1 | 2.041 | 1 | 0.388 | 1.27 | 0.78 |
| Mo3–H1 | 2.051 | 2 | 0.377 | 1.27 | 0.78 |
| Mo4–H8 | 2.051 | 1 | 0.377 | 1.27 | 0.78 |
| Mo4–H8 | 2.052 | 1 | 0.377 | 1.27 | 0.78 |
| Mo2–H8 | 2.057 | 1 | 0.372 | 1.28 | 0.78 |
| Mo5–H1 | 2.057 | 1 | 0.372 | 1.28 | 0.78 |
| Mo1–H1 | 2.068 | 1 | 0.371 | 1.28 | 0.79 |
| Mo6–H8 | 2.068 | 1 | 0.371 | 1.28 | 0.79 |
| Mo1–H1 | 2.069 | 1 | 0.371 | 1.28 | 0.79 |
| Mo6–H8 | 2.069 | 1 | 0.371 | 1.28 | 0.79 |
| Mo1–H3 | 2.073 | 2 | 0.367 | 1.29 | 0.79 |
| Mo6–H6 | 2.073 | 2 | 0.367 | 1.29 | 0.79 |
| Mo1–H6 | 2.111 | 1 | 0.343 | 1.29 | 0.82 |
| Mo6–H3 | 2.111 | 1 | 0.343 | 1.29 | 0.82 |
| Mo5–Mo6 | 2.807 | 1 | 0.373 | 1.43 | 1.38 |
| Mo1–Mo2 | 2.808 | 1 | 0.373 | 1.38 | 1.43 |
| Mo1–Mo4 | 2.822 | 2 | 0.351 | 1.41 | 1.41 |
| Mo3–Mo6 | 2.823 | 2 | 0.350 | 1.41 | 1.41 |
| Mo1–Mo3 | 2.882 | 1 | 0.304 | 1.44 | 1.44 |
| Mo4–Mo6 | 2.883 | 1 | 0.304 | 1.44 | 1.44 |

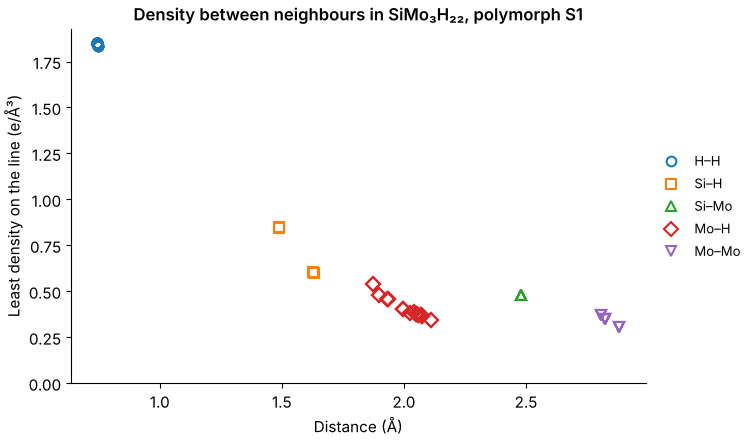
The least electron density on the straight line between each pair of neighbours, against their distance.

This is the density in e/Å³ along the densest contact of each pair of elements, against the share of the way from the first atom to the second.

| Share | H–H, 0.74 Å | Si–H, 1.49 Å | Si–Mo, 2.48 Å | Mo–H, 1.87 Å | Mo–Mo, 2.81 Å |
| --- | --- | --- | --- | --- | --- |
| 0.15 | 2.39 | 43.5 | 8.37 | 52.1 | 9.88 |
| 0.20 | 2.23 | 19.8 | 2.08 | 13.9 | 5.6 |
| 0.25 | 2.1 | 8.44 | 0.819 | 7.82 | 2.93 |
| 0.30 | 2 | 3.64 | 0.592 | 5.43 | 1.46 |
| 0.35 | 1.93 | 1.77 | 0.539 | 3.52 | 0.795 |
| 0.40 | 1.89 | 1.1 | 0.506 | 2.17 | 0.518 |
| 0.45 | 1.86 | 0.888 | 0.484 | 1.34 | 0.409 |
| 0.50 | 1.85 | 0.849 | 0.488 | 0.88 | 0.374 |
| 0.55 | 1.86 | 0.87 | 0.55 | 0.647 | 0.389 |
| 0.60 | 1.89 | 0.917 | 0.742 | 0.554 | 0.475 |
| 0.65 | 1.93 | 0.988 | 1.21 | 0.545 | 0.724 |
| 0.70 | 2 | 1.09 | 2.24 | 0.598 | 1.35 |
| 0.75 | 2.1 | 1.22 | 4.15 | 0.711 | 2.79 |
| 0.80 | 2.23 | 1.38 | 6.96 | 0.89 | 5.42 |
| 0.85 | 2.4 | 1.61 | 14.3 | 1.15 | 9.75 |

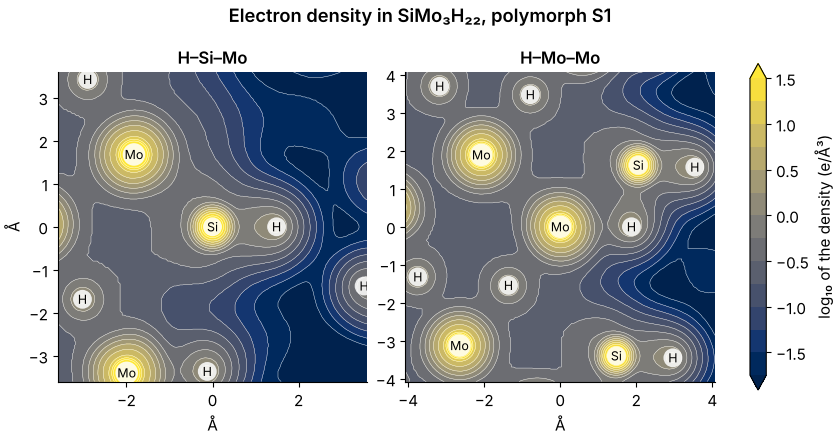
The density of all electrons in planes through H–Si–Mo and H–Mo–Mo, with contours a quarter of a decade apart. Atoms within 0.35 Å of a plane are labelled.

The electron localisation function, ELF, is near 1 where electrons pair, 0.5 in a uniform gas, and near 0 between closed shells. It was found from the smooth valence orbitals on a grid of 18×30×224 points, so it is only qualitative near a nucleus, and means nothing inside the cores. These are its values along the same lines.

| Share | H–H | Si–H | Si–Mo | Mo–H | Mo–Mo |
| --- | --- | --- | --- | --- | --- |
| 0.25 | 1.00 | 0.50 | 0.67 | 0.80 | 0.76 |
| 0.30 | 1.00 | 0.72 | 0.75 | 0.80 | 0.59 |
| 0.35 | 1.00 | 0.86 | 0.77 | 0.76 | 0.41 |
| 0.40 | 1.00 | 0.93 | 0.72 | 0.64 | 0.34 |
| 0.45 | 1.00 | 0.97 | 0.59 | 0.48 | 0.37 |
| 0.50 | 1.00 | 0.98 | 0.41 | 0.32 | 0.38 |
| 0.55 | 1.00 | 0.99 | 0.29 | 0.23 | 0.32 |
| 0.60 | 1.00 | 0.99 | 0.29 | 0.28 | 0.26 |
| 0.65 | 1.00 | 1.00 | 0.43 | 0.46 | 0.30 |
| 0.70 | 1.00 | 1.00 | 0.64 | 0.70 | 0.50 |
| 0.75 | 1.00 | 1.00 | 0.77 | 0.88 | 0.71 |

| Pair | Mean ELF where the density is least |
| --- | --- |
| H–H | 1.00 |
| Si–H | 0.92 |
| Si–Mo | 0.52 |
| Mo–H | 0.24 |
| Mo–Mo | 0.34 |

Only the outer shell of Si counts in this ELF, which raises it beside that element even where a bond is ionic. A high value there doesn't show covalent bonding.

Its maxima above 0.6 that lie over 0.45 Å from every nucleus mark bonding pairs, lone pairs, or the closed outer shell of an anion or a cation. One this close to a heavy atom can lie inside its core. In a void with almost no density the function is unreliable. Those over 0.5 Å beyond the nearest atom's covalent radius aren't listed. This is the highest beside each site.

| Nearest site | ELF | Fractional position | Distance (Å) | Next nearest | Its distance (Å) |
| --- | --- | --- | --- | --- | --- |
| H20 | 1.00 | 0.611 0.200 0.580 | 0.46 | H39 | 0.47 |
| H31 | 1.00 | 0.611 0.200 0.750 | 0.46 | H21 | 0.61 |
| H39 | 1.00 | 0.611 0.233 0.571 | 0.50 | H20 | 0.63 |
| H21 | 1.00 | 0.611 0.167 0.746 | 0.49 | H31 | 0.61 |
| H28 | 1.00 | 0.611 0.367 0.344 | 0.49 | H22 | 0.81 |
| H22 | 1.00 | 0.611 0.333 0.335 | 0.48 | H28 | 0.54 |
| H29 | 1.00 | 0.556 0.767 0.634 | 0.54 | H23 | 0.55 |
| H12 | 1.00 | 0.556 0.767 0.482 | 0.53 | H17 | 1.17 |
| H17 | 1.00 | 0.556 0.800 0.455 | 0.47 | H12 | 0.52 |
| H40 | 1.00 | 0.611 0.000 0.228 | 0.53 | H32 | 0.57 |
| H32 | 1.00 | 0.667 0.000 0.228 | 0.50 | H40 | 0.59 |
| H23 | 1.00 | 0.611 0.633 0.625 | 0.45 | H29 | 0.63 |
| H30 | 1.00 | 0.611 0.433 0.183 | 0.49 | H38 | 0.52 |
| H26 | 1.00 | 0.500 0.667 0.705 | 0.48 | H37 | 0.59 |
| H37 | 1.00 | 0.500 0.700 0.705 | 0.55 | H26 | 0.60 |
| H42 | 1.00 | 0.444 0.900 0.384 | 0.49 | H19 | 0.67 |

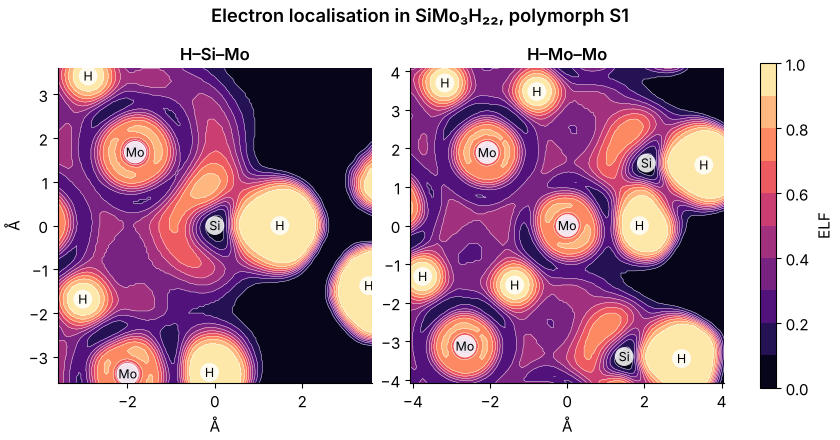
The electron localisation function of the valence electrons in planes through H–Si–Mo and H–Mo–Mo. Atoms within 0.35 Å of a plane are labelled, and values inside their cores mean nothing. Any specks or ragged edges where the density is low are numerical noise.

VASP averages an electron's electrostatic energy in the smooth density over a small sphere round each nucleus. Between atoms of one element, a lower energy tends to bind the core electrons more tightly. It isn't a core level, which also feels exchange and correlation, and the true shape of the atom's own shells inside its sphere. So calculated core levels can split by more or less. These are VASP's values in eV, with the atoms in order of atomic number.

```
 average (electrostatic) potential at core
       1 -37.3599       2 -36.6925       3 -37.5033       4 -36.6893       5 -36.5022
       6 -37.5018       7 -36.4855       8 -37.3609       9 -36.3394      10 -36.2932
      11 -36.2632      12 -36.2560      13 -36.2247      14 -36.3412      15 -36.2911
      16 -36.2250      17 -36.2584      18 -36.2637      19 -36.2966      20 -36.2869
      21 -36.2425      22 -36.2508      23 -36.3154      24 -36.2244      25 -36.2176
      26 -36.3325      27 -36.2643      28 -36.2507      29 -36.3162      30 -36.2771
      31 -36.2421      32 -36.2464      33 -36.1730      34 -36.2264      35 -36.1661
      36 -36.2204      37 -36.3333      38 -36.2907      39 -36.2860      40 -36.2428
      41 -36.2836      42 -36.2957      43 -35.8566      44 -35.8716      45 -91.7935
      46 -91.7932      47-112.4189      48-112.8912      49-112.4546      50-112.4544
      51-112.8904      52-112.4195
```

| Site | Energy at the core (eV) | Below the element's mean (eV) | Madelung potential of the Bader charges (V) | Of the nominal charges (V) |
| --- | --- | --- | --- | --- |
| Si1 | -91.793 | 0.00 | -4.26 | +729.01 |
| Si2 | -91.793 | 0.00 | -4.25 | +736.29 |
| Mo1 | -112.419 | -0.17 | +7.45 | +1153.41 |
| Mo2 | -112.891 | +0.30 | +2.76 | +1007.39 |
| Mo3 | -112.455 | -0.13 | +7.93 | +1015.26 |
| Mo4 | -112.454 | -0.13 | +7.94 | +1019.42 |
| Mo5 | -112.890 | +0.30 | +2.79 | +1003.18 |
| Mo6 | -112.419 | -0.17 | +7.45 | +1153.31 |
| H1 | -37.360 | +0.98 | +18.53 | +1201.69 |
| H2 | -36.693 | +0.31 | +12.91 | +957.25 |
| H3 | -37.503 | +1.12 | +19.24 | +1200.36 |
| H4 | -36.689 | +0.31 | +12.92 | +951.24 |
| H5 | -36.502 | +0.12 | +11.58 | +782.15 |
| H6 | -37.502 | +1.12 | +19.25 | +1198.12 |
| H7 | -36.486 | +0.10 | +11.55 | +774.42 |
| H8 | -37.361 | +0.98 | +18.52 | +1203.78 |
| H9 | -36.339 | -0.04 | -4.01 | -568.59 |
| H10 | -36.293 | -0.09 | -4.10 | -756.22 |
| H11 | -36.263 | -0.12 | -3.90 | -823.13 |
| H12 | -36.256 | -0.13 | -3.79 | -837.58 |
| H13 | -36.225 | -0.16 | -3.91 | -849.55 |
| H14 | -36.341 | -0.04 | -4.11 | -532.77 |
| H15 | -36.291 | -0.09 | -3.99 | -776.88 |
| H16 | -36.225 | -0.16 | -4.20 | -850.64 |
| H17 | -36.258 | -0.12 | -4.32 | -824.88 |
| H18 | -36.264 | -0.12 | -4.19 | -837.02 |
| H19 | -36.297 | -0.09 | -3.80 | -690.35 |
| H20 | -36.287 | -0.10 | – | -774.00 |
| H21 | -36.242 | -0.14 | -4.06 | -200.98 |
| H22 | -36.251 | -0.13 | -3.76 | -504.09 |
| H23 | -36.315 | -0.07 | -3.95 | -662.33 |
| H24 | -36.224 | -0.16 | -4.26 | -187.37 |
| H25 | -36.218 | -0.17 | -4.22 | -416.36 |
| H26 | -36.333 | -0.05 | -4.35 | -366.39 |
| H27 | -36.264 | -0.12 | -3.40 | +273.72 |
| H28 | -36.251 | -0.13 | -4.42 | -551.04 |
| H29 | -36.316 | -0.07 | -4.18 | -699.59 |
| H30 | -36.277 | -0.11 | -3.15 | +275.90 |
| H31 | -36.242 | -0.14 | -3.89 | -124.82 |
| H32 | -36.246 | -0.14 | -4.48 | +47.02 |
| H33 | -36.173 | -0.21 | -4.38 | +81.30 |
| H34 | -36.226 | -0.16 | -4.01 | -124.74 |
| H35 | -36.166 | -0.22 | -4.02 | -23.45 |
| H36 | -36.220 | -0.16 | -4.09 | -360.60 |
| H37 | -36.333 | -0.05 | -3.75 | -413.25 |
| H38 | -36.291 | -0.09 | -2.46 | +359.46 |
| H39 | -36.286 | -0.10 | – | -794.71 |
| H40 | -36.243 | -0.14 | -4.23 | -32.99 |
| H41 | -36.284 | -0.10 | -2.04 | +376.91 |
| H42 | -36.296 | -0.09 | -4.28 | -665.42 |
| H43 | -35.857 | -0.53 | +7.35 | +492.53 |
| H44 | -35.872 | -0.51 | +7.30 | +482.43 |

The Madelung potentials are Ewald sums over point charges at the other nuclei. A higher one binds electrons more tightly, but it leaves out the atom's own charge and the shapes of its neighbours, so it need not follow small shifts. Their energy, E = ½ Σ qV, is -0.58 eV per atom with the Bader charges and 466.97 with the nominal ones.

## Powder patterns and thermal motion of polymorph S1

DFT here is VASP in r²SCAN+rVV10.

The phonons here are calculated in the learned interatomic potential that was used for the structure search.

A powder pattern is how a laboratory would recognise the phase. The lines' places follow from the cell by Bragg's law, λ = 2d sin θ, and their strengths from the structure factor F = Σ f·exp(−2π² g·U·g)·exp(2πi g·r), summed over the atoms. Here g is the reciprocal vector of length 1/d, r an atom's place, U its tensor of mean square displacements, and f its scattering strength. For X-rays f starts at the atomic number and falls with sin θ/λ, and for neutrons it's a fixed length, which doesn't grow with the atomic number. Both come from standard tables for neutral, natural atoms. The wavelength is set to λ = 1.5406 Å (copper Kα₁) throughout.

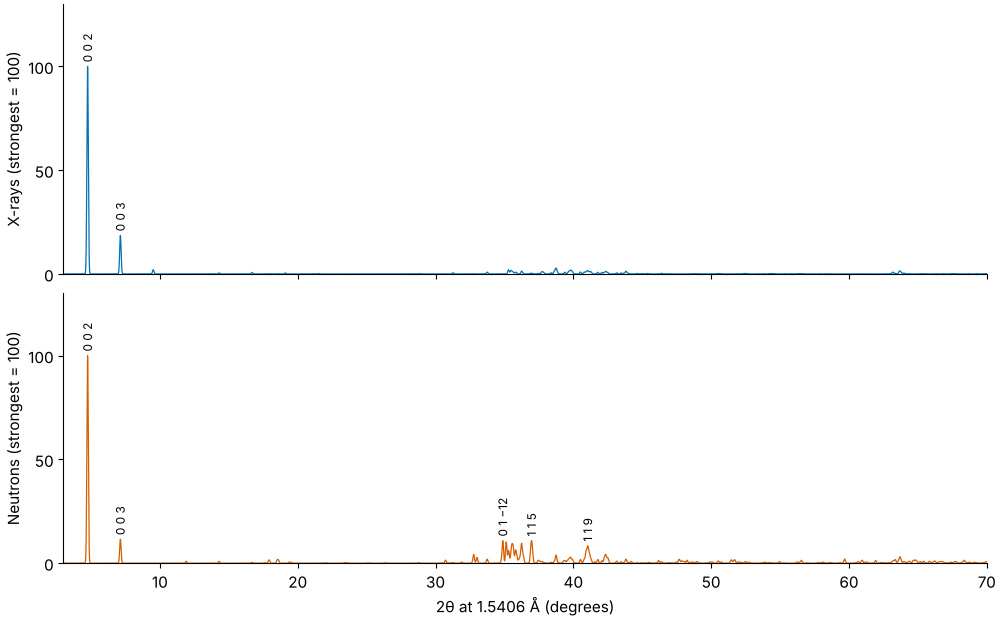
The calculated powder pattern of S1, for X-rays (top) and neutrons (bottom). Lines are given a full width of 0.12°, and some strong peaks are labelled, in the conventional cell of S1, by the reflection that adds the most at their top.

### Polymorph S1

DFT's static cell, in P1, has a = 2.943, b = 5.048 and c = 37.220 Å, with α = 86.6°, β = 89.8° and γ = 90.0°. No thermal expansion could be calculated for it, so that cell is used, and a warm sample's lines would shift.

Its harmonic phonons in the learned potential aren't all real as interpolated, so no thermal factors are applied, and the lines at high angles are too strong.

#### The strongest X-ray line, worked through

For 0 0 2, d = 18.5762 Å, so 2θ = 4.75° and sin θ/λ = 0.0269 per Å. Each element's sum is over its atoms in the calculated cell of 52, and holds their phases.

| Element | f (electrons) | Sum, real part | Imaginary part |
| --- | --- | --- | --- |
| H | 0.99 | −3.827 | −0.163 |
| Si | 13.83 | 0.309 | 0.015 |
| Mo | 41.68 | 4.826 | 0.242 |

Adding f times each sum gives |F| = 201.9 electrons. The line's strength is |F|² times the number of equivalent reflections, 2, times the Lorentz and polarisation factor (1 + cos²2θ)/(sin²θ·cos θ) = 1160.1. Neutrons have the same form without the factor 1 + cos²2θ.

#### Lines

From 2θ = 3.1° to 70°, 61 distinct reflections reach 1% of the strongest for X-rays or for neutrons. Reflections that overlap are listed apart.

| h k l | d (Å) | 2θ (°) | Equivalents | X-ray F (electrons) | X-ray strength (strongest = 100) | Neutron F (fm) | Neutron strength (strongest = 100) |
| --- | --- | --- | --- | --- | --- | --- | --- |
| 0 0 2 | 18.5762 | 4.75 | 2 | 201.9 | 100.0 | 48.1 | 100.0 |
| 0 0 3 | 12.3841 | 7.13 | 2 | 130.7 | 18.6 | 24.5 | 11.5 |
| 0 0 4 | 9.2881 | 9.51 | 2 | 58.1 | 2.1 | 1.0 | 0.0 |
| 0 1 −2 | 4.7908 | 18.51 | 2 | 23.5 | 0.1 | 20.8 | 1.3 |
| 0 1 3 | 4.7682 | 18.59 | 2 | 22.9 | 0.1 | 22.1 | 1.4 |
| 0 1 −11 | 2.7307 | 32.77 | 2 | 37.9 | 0.1 | 63.5 | 3.9 |
| 0 1 12 | 2.7115 | 33.01 | 2 | 35.4 | 0.1 | 53.7 | 2.8 |
| 0 0 14 | 2.6537 | 33.75 | 2 | 140.5 | 0.9 | 45.3 | 1.9 |
| 1 0 7 | 2.5770 | 34.79 | 2 | 23.5 | 0.0 | 35.2 | 1.1 |
| 1 0 −7 | 2.5704 | 34.88 | 2 | 25.4 | 0.0 | 50.3 | 2.2 |
| 0 1 −12 | 2.5699 | 34.88 | 2 | 5.9 | 0.0 | 98.8 | 8.5 |
| 0 1 13 | 2.5525 | 35.13 | 2 | 0.2 | 0.0 | 109.0 | 10.2 |
| 1 1 1 | 2.5409 | 35.29 | 2 | 111.4 | 0.5 | 48.3 | 2.0 |
| −1 1 1 | 2.5400 | 35.31 | 2 | 109.4 | 0.5 | 54.7 | 2.5 |
| 1 1 2 | 2.5289 | 35.47 | 2 | 96.5 | 0.4 | 35.8 | 1.1 |
| 0 2 1 | 2.5238 | 35.54 | 2 | 128.5 | 0.7 | 88.1 | 6.5 |
| 0 2 0 | 2.5193 | 35.61 | 2 | 107.9 | 0.5 | 48.9 | 2.0 |
| 0 2 2 | 2.5167 | 35.65 | 2 | 99.7 | 0.4 | 82.1 | 5.6 |
| 1 1 −2 | 2.5066 | 35.79 | 2 | 66.6 | 0.2 | 56.0 | 2.6 |
| 1 1 3 | 2.5056 | 35.81 | 2 | 68.7 | 0.2 | 35.4 | 1.0 |
| 0 2 −1 | 2.5034 | 35.84 | 2 | 79.1 | 0.2 | 58.2 | 2.8 |
| 0 2 3 | 2.4982 | 35.92 | 2 | 71.6 | 0.2 | 48.5 | 1.9 |
| 1 0 8 | 2.4891 | 36.05 | 2 | 6.5 | 0.0 | 44.6 | 1.6 |
| 1 0 −8 | 2.4824 | 36.16 | 2 | 5.8 | 0.0 | 53.6 | 2.3 |
| 0 0 15 | 2.4768 | 36.24 | 2 | 173.4 | 1.1 | 77.6 | 4.9 |
| 0 2 −2 | 2.4767 | 36.24 | 2 | 45.5 | 0.1 | 36.9 | 1.1 |
| 1 −1 3 | 2.4758 | 36.25 | 2 | 41.7 | 0.1 | 57.9 | 2.7 |
| −1 1 4 | 2.4685 | 36.37 | 2 | 41.5 | 0.1 | 55.1 | 2.4 |
| 1 −1 4 | 2.4340 | 36.90 | 2 | 49.9 | 0.1 | 65.9 | 3.4 |
| 1 1 −4 | 2.4308 | 36.95 | 2 | 53.5 | 0.1 | 66.4 | 3.4 |
| 1 1 5 | 2.4290 | 36.98 | 2 | 55.5 | 0.1 | 80.8 | 5.1 |
| −1 1 5 | 2.4251 | 37.04 | 2 | 56.8 | 0.1 | 63.8 | 3.2 |
| 1 0 9 | 2.3997 | 37.45 | 2 | 9.3 | 0.0 | 41.0 | 1.3 |
| 0 0 16 | 2.3220 | 38.75 | 2 | 196.1 | 1.3 | 67.4 | 3.3 |
| 0 2 −6 | 2.2861 | 39.38 | 2 | 162.1 | 0.8 | 40.7 | 1.2 |
| 0 2 8 | 2.2724 | 39.63 | 2 | 167.3 | 0.9 | 43.6 | 1.3 |
| 1 −1 7 | 2.2677 | 39.72 | 2 | 173.5 | 0.9 | 45.9 | 1.4 |
| 1 1 −7 | 2.2632 | 39.80 | 2 | 172.3 | 0.9 | 55.8 | 2.1 |
| −1 1 8 | 2.2557 | 39.94 | 2 | 175.4 | 0.9 | 50.7 | 1.7 |
| 0 2 −7 | 2.2248 | 40.51 | 2 | 176.5 | 0.9 | 50.0 | 1.7 |
| 0 2 9 | 2.2103 | 40.79 | 2 | 176.8 | 0.9 | 51.8 | 1.8 |
| 1 −1 8 | 2.2037 | 40.92 | 2 | 174.6 | 0.9 | 89.0 | 5.1 |
| 1 1 −8 | 2.1990 | 41.01 | 2 | 177.0 | 0.9 | 68.7 | 3.1 |
| 1 1 9 | 2.1965 | 41.06 | 2 | 173.1 | 0.9 | 93.1 | 5.6 |
| −1 1 9 | 2.1912 | 41.16 | 2 | 174.2 | 0.9 | 80.6 | 4.2 |
| 0 0 17 | 2.1854 | 41.28 | 2 | 194.9 | 1.1 | 54.8 | 1.9 |
| 0 2 −8 | 2.1607 | 41.77 | 2 | 170.5 | 0.8 | 48.0 | 1.4 |
| 0 2 10 | 2.1459 | 42.07 | 2 | 166.5 | 0.8 | 42.7 | 1.1 |
| 1 −1 9 | 2.1377 | 42.24 | 2 | 161.3 | 0.7 | 52.2 | 1.7 |
| 1 1 −9 | 2.1329 | 42.34 | 2 | 157.1 | 0.7 | 66.9 | 2.7 |
| 1 1 10 | 2.1303 | 42.39 | 2 | 158.7 | 0.7 | 46.2 | 1.3 |
| −1 1 10 | 2.1250 | 42.51 | 2 | 153.6 | 0.6 | 63.7 | 2.5 |
| 0 0 18 | 2.0640 | 43.83 | 2 | 167.5 | 0.7 | 43.6 | 1.1 |
| 0 2 −11 | 1.9637 | 46.19 | 2 | 60.5 | 0.1 | 47.4 | 1.2 |
| 0 2 14 | 1.8845 | 48.25 | 2 | 41.8 | 0.0 | 53.8 | 1.4 |
| 1 2 −7 | 1.7736 | 51.48 | 2 | 8.1 | 0.0 | 51.8 | 1.2 |
| −1 2 9 | 1.7660 | 51.72 | 2 | 1.8 | 0.0 | 55.3 | 1.3 |
| 0 0 24 | 1.5480 | 59.68 | 2 | 56.2 | 0.0 | 76.6 | 2.0 |
| 0 3 −10 | 1.4971 | 61.93 | 2 | 22.4 | 0.0 | 62.2 | 1.3 |
| 2 0 −2 | 1.4665 | 63.37 | 2 | 126.6 | 0.2 | 61.5 | 1.2 |
| 0 3 14 | 1.4594 | 63.72 | 2 | 8.9 | 0.0 | 78.4 | 1.9 |

### Limits

Texture, absorption, anomalous scattering and diffuse scattering are left out. The peaks' angles have no error bar, since the learned potential's relaxed structure is too far from DFT's for their lines to be compared. No thermal factors or expansion could be calculated for S1, since too many of its interpolated phonons in the learned potential are imaginary. Ordinary hydrogen gives neutrons a large incoherent background, and the deuteride's strengths would differ.

## Optical properties of SiMo3H22 in polymorph S1

It is one ordered structure, in space group P1.

#### Set-up

The cell has 52 atoms, and these vectors in Å, which fix the axes x, y and z and all fractional coordinates: a₁ = (2.9428, 0.0001, 0.0001); a₂ = (0.0007, 5.0478, 0.0048); a₃ = (0.1114, 2.1998, 37.1544). The ground state is that of r²SCAN+rVV10 in VASP, at 600 eV on an 11×7×1 mesh, with 136 valence electrons.

```
       N       E                     dE             d eps       ncg     rms          rms(c)
DAV:   1    -0.328421357965E+03   -0.32842E+03   -0.93657E+00 12280   0.143E+01    0.593E+00
DAV:   2    -0.332743347228E+03   -0.43220E+01   -0.50752E+01 14752   0.215E+01    0.128E+01
DAV:   3    -0.326631372191E+03    0.61120E+01   -0.27698E+01 14904   0.122E+01    0.256E+00
DAV:   4    -0.327040752319E+03   -0.40938E+00   -0.91631E-01 13928   0.409E+00    0.194E+00
DAV:   5    -0.327051544450E+03   -0.10792E-01   -0.98035E-02 14224   0.149E+00    0.159E+00
DAV:   6    -0.327040614749E+03    0.10930E-01   -0.14937E-02 15136   0.739E-01    0.105E+00
DAV:   7    -0.327035786887E+03    0.48279E-02   -0.50466E-02 15080   0.167E+00    0.660E-01
DAV:   8    -0.327023023098E+03    0.12764E-01   -0.29483E-02 14616   0.125E+00    0.311E-01
DAV:   9    -0.327021819452E+03    0.12036E-02   -0.46397E-03 13664   0.332E-01    0.190E-01
DAV:  10    -0.327020009257E+03    0.18102E-02   -0.12947E-03 14712   0.241E-01    0.129E-01
DAV:  11    -0.327017090529E+03    0.29187E-02   -0.86062E-04 15416   0.227E-01    0.948E-02
DAV:  12    -0.327013767231E+03    0.33233E-02   -0.78413E-04 14144   0.218E-01    0.128E-01
DAV:  13    -0.327011220936E+03    0.25463E-02   -0.94255E-04 12480   0.198E-01    0.113E-01
DAV:  14    -0.327009305176E+03    0.19158E-02   -0.10323E-03 13384   0.252E-01    0.826E-02
DAV:  15    -0.327007703794E+03    0.16014E-02   -0.79292E-04 13328   0.235E-01    0.395E-02
DAV:  16    -0.327006654333E+03    0.10495E-02   -0.83245E-04 12088   0.158E-01    0.412E-02
DAV:  17    -0.327005668081E+03    0.98625E-03   -0.31062E-04 12008   0.142E-01    0.444E-02
DAV:  18    -0.327005076281E+03    0.59180E-03   -0.58016E-04  9712   0.111E-01    0.328E-02
DAV:  19    -0.327004172425E+03    0.90386E-03   -0.28828E-04 13032   0.152E-01    0.268E-02
DAV:  20    -0.327003572009E+03    0.60042E-03   -0.30753E-04 10288   0.147E-01    0.390E-02
DAV:  21    -0.327003557047E+03    0.14962E-04   -0.10320E-03  8616   0.748E-02    0.290E-02
DAV:  22    -0.327003456093E+03    0.10095E-03   -0.72377E-05  9848   0.408E-02    0.205E-02
DAV:  23    -0.327003200806E+03    0.25529E-03   -0.10978E-04 10048   0.986E-02    0.142E-02
DAV:  24    -0.327003167406E+03    0.33401E-04   -0.14705E-04  8760   0.389E-02    0.144E-02
DAV:  25    -0.327003146615E+03    0.20791E-04   -0.49021E-05  9280   0.223E-02    0.109E-02
DAV:  26    -0.327003096804E+03    0.49810E-04   -0.17691E-05  8384   0.383E-02    0.748E-03
DAV:  27    -0.327003071794E+03    0.25010E-04   -0.15253E-05  8616   0.258E-02    0.100E-02
DAV:  28    -0.327003066425E+03    0.53689E-05   -0.30960E-05  8400   0.161E-02
   1 F= -.32700307E+03 E0= -.32698757E+03  d E =-.310017E-01
```

Its density was then held while many empty bands were found on other meshes. ε₂ is the sum of the squared dipoles of all the vertical transitions at each energy, broadened by Gaussians of 0.2 eV, and ε₁ follows from it by the Kramers–Kronig relation. This treats electrons and holes as independent, so it has no excitons, no local fields and no transitions that need a phonon. These are the optical run's main settings.

```
ENCUT = 600
NBANDS = 231
ISMEAR = 0
SIGMA = 0.2
METAGGA = R2SCAN
LUSE_VDW = True
BPARAM = 11.95
CPARAM = 0.0093
ICHARG = 11
LOPTICS = True
OMEGAMAX = 120
NEDOS = 12001
CSHIFT = 0.01
```

#### Convergence

Bands cross the Fermi level, so there is no gap, and the free electrons screen light with a plasma energy ωp, which their velocities at the Fermi level set. The run has no spin. Magnetic order or a larger cell, which it doesn't allow, could open a gap. A run is complete up to its top band's lowest level, measured from the Fermi level, and VASP rounds the number of bands up to suit its processors.

On the 12×7×2 mesh VASP gives this tensor of ωp², in eV²:

```
 plasma frequency squared (from intraband transitions)
       4.474       0.000       0.000
       0.000       3.134       0.003
       0.000       0.003       0.000
```

On the 13×8×2 mesh VASP gives this tensor of ωp², in eV²:

```
 plasma frequency squared (from intraband transitions)
       4.247       0.000       0.000
       0.000       3.013       0.003
       0.000       0.003       0.000
```

On the 14×8×2 mesh VASP gives this tensor of ωp², in eV²:

```
 plasma frequency squared (from intraband transitions)
       3.810       0.000       0.000
       0.000       3.005       0.003
       0.000       0.003       0.000
```

| Mesh | Distinct points | Bands | Complete to (eV) | ωp² along x (eV²) | Along y | Along z |
| --- | --- | --- | --- | --- | --- | --- |
| 12×7×2 | 86 | 240 | 24 | 4.47 | 3.13 | 0.00 |
| 13×8×2 | 106 | 240 | 23.9 | 4.25 | 3.01 | 0.00 |
| 14×8×2 | 116 | 240 | 23.9 | 3.81 | 3.00 | 0.00 |

A metal's sums are rough, so the meshes are averaged. The free electrons add −ωp² / (ω (ω + iγ)) to the tensor, with an assumed damping γ of 0.1 eV. VASP's mean ωp² is 2.409 eV², whose root is 1.55 eV.

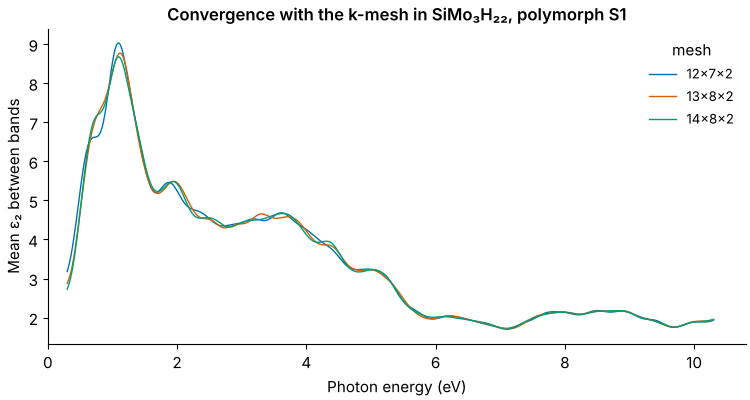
The mean ε₂ of transitions between bands on each k-mesh, as calculated, with no shift and no further smoothing.

#### The spectrum

 These are rows of VASP's imaginary part, every 0.1 eV and then every 0.5, on the 14×8×2 mesh, which has only the transitions between bands.

```
  frequency dependent IMAGINARY DIELECTRIC FUNCTION (independent particle, no local field effects) density-density
     E(ev)      X         Y         Z
    0.100000    3.044146    1.300839    0.262526
    0.200000    4.526244    1.990055    0.559187
    0.300000    4.876957    2.410937    0.878970
    0.400000    5.557356    3.378754    1.335822
    0.500000    6.766865    5.127001    2.235429
    0.600000    7.551830    7.053735    3.716336
    0.700000    7.436114    8.158296    5.352605
    0.800000    6.963054    8.244758    6.470023
    0.900000    7.222855    8.511117    6.897507
    1.000000    8.418448    9.460645    6.978085
    1.100000    9.133224    9.898441    7.003740
    1.200000    8.359286    9.287966    7.082352
    1.300000    6.836373    8.379076    7.188722
    1.400000    5.534086    7.531680    7.045795
    1.500000    4.652074    6.628962    6.557287
    1.600000    4.169760    5.863621    6.147442
    1.700000    4.125402    5.517530    6.031950
    1.800000    4.498594    5.559196    5.923168
    1.900000    5.108822    5.722155    5.576982
    2.000000    5.579950    5.726887    4.968319
    2.100000    5.638630    5.493199    4.231062
    2.200000    5.415991    5.227770    3.627500
    2.300000    5.213323    5.139148    3.352542
    2.400000    5.152143    5.154877    3.338646
    2.500000    5.159147    5.116489    3.388771
    2.600000    5.080543    4.962900    3.445824
    2.700000    4.863126    4.738349    3.552327
    2.800000    4.665551    4.563953    3.722430
    2.900000    4.624353    4.488524    3.953890
    3.000000    4.654471    4.495366    4.150600
    3.100000    4.636759    4.644532    4.155434
    3.200000    4.583622    4.916873    3.984813
    3.300000    4.583763    5.107989    3.853360
    3.400000    4.671761    5.127803    3.889312
    3.500000    4.809195    5.090981    3.964513
    3.600000    4.972990    5.077729    3.930948
    3.700000    5.107608    5.040203    3.801606
    3.800000    5.107125    4.887115    3.635204
    3.900000    4.946307    4.587445    3.492368
    4.000000    4.672031    4.215677    3.471431
    4.100000    4.355531    3.919003    3.621031
    4.200000    4.105991    3.795441    3.879687
    4.300000    3.951371    3.778026    4.132385
    4.400000    3.769965    3.669916    4.247258
    4.500000    3.480402    3.357334    4.175466
    4.600000    3.171543    2.976740    4.040183
    4.700000    2.958871    2.728778    3.982259
    4.800000    2.882815    2.612821    4.010519
    4.900000    2.952865    2.542014    4.067998
    5.000000    3.107930    2.500866    4.070613
    5.100000    3.210737    2.482320    3.935248
    5.200000    3.185322    2.459531    3.677793
    5.300000    3.033049    2.402606    3.344738
    5.400000    2.792118    2.301645    2.937474
    5.500000    2.583343    2.186516    2.502906
    5.600000    2.507636    2.065644    2.162458
    5.700000    2.505311    1.911061    1.999839
    5.800000    2.452366    1.735492    2.003674
    5.900000    2.331492    1.611497    2.106270
    6.000000    2.222338    1.588952    2.220428
    6.100000    2.174931    1.643263    2.252521
    6.200000    2.159923    1.715584    2.178638
    6.300000    2.127971    1.756888    2.098020
    6.400000    2.074139    1.744107    2.089842
    6.500000    2.019669    1.682387    2.128872
    6.600000    1.976779    1.595270    2.175321
    6.700000    1.951442    1.515380    2.196925
    6.800000    1.936668    1.465531    2.152868
    6.900000    1.907149    1.443154    2.035564
    7.000000    1.858068    1.440108    1.896009
    7.100000    1.816470    1.472944    1.812460
    7.200000    1.792286    1.569942    1.841919
    7.300000    1.764421    1.702662    1.990609
    7.400000    1.722338    1.781410    2.223635
    7.500000    1.682965    1.764599    2.496624
    7.600000    1.659232    1.700977    2.761783
    7.700000    1.646983    1.655739    2.954836
    7.800000    1.645741    1.673783    3.024136
    7.900000    1.659977    1.776288    2.967453
    8.000000    1.676806    1.911033    2.831144
    8.100000    1.671014    1.976310    2.705405
    8.200000    1.644501    1.953430    2.669405
    8.300000    1.628067    1.922533    2.728117
    8.400000    1.640333    1.938940    2.804488
    8.500000    1.679319    1.996954    2.794854
    8.600000    1.730356    2.090293    2.676592
    8.700000    1.767998    2.210483    2.532656
    8.800000    1.778179    2.316311    2.441764
    8.900000    1.769889    2.361916    2.381023
    9.000000    1.750434    2.325751    2.301814
    9.100000    1.707591    2.220228    2.243113
    9.200000    1.640347    2.089821    2.255981
    9.300000    1.580775    1.975984    2.293505
    9.400000    1.554053    1.887454    2.269995
    9.500000    1.545440    1.810551    2.171583
    9.600000    1.525106    1.752462    2.062162
    9.700000    1.500685    1.757613    2.009294
    9.800000    1.510190    1.838758    2.022349
    9.900000    1.557352    1.934575    2.057946
   10.000000    1.607522    1.980853    2.079059
   10.100000    1.640491    1.974613    2.090281
   10.200000    1.670721    1.958866    2.115433
   10.300000    1.712209    1.978690    2.170119
   10.500000    1.838169    2.211550    2.395170
   11.000000    3.223931    3.623040    3.579382
   11.500000    3.427138    3.821236    3.503967
   12.000000    2.784228    2.561920    2.485115
   12.500000    1.984797    1.978715    1.847049
   13.000000    1.530472    1.406878    1.382143
   13.500000    1.105669    1.236941    1.206067
   14.000000    1.124761    1.187242    1.134054
   14.500000    1.061793    1.127598    1.069279
   15.000000    1.024600    1.025111    0.965377
   15.500000    1.034483    0.902297    0.868241
   16.000000    0.921347    0.815876    0.790822
   16.500000    0.839251    0.813478    0.737399
   17.000000    0.796178    0.767498    0.753359
   17.500000    0.722711    0.727102    0.698158
   18.000000    0.683031    0.631042    0.668014
   18.500000    0.608862    0.594718    0.588254
   19.000000    0.535159    0.539846    0.530857
   19.500000    0.487332    0.528050    0.502110
   20.000000    0.440498    0.477818    0.442700
   20.500000    0.386325    0.428486    0.412864
   21.000000    0.350313    0.378532    0.374310
   21.500000    0.306425    0.319268    0.331033
   22.000000    0.268396    0.277206    0.293388
   22.500000    0.249600    0.246234    0.278855
   23.000000    0.249273    0.228895    0.256682
   23.500000    0.242763    0.217793    0.232213
```

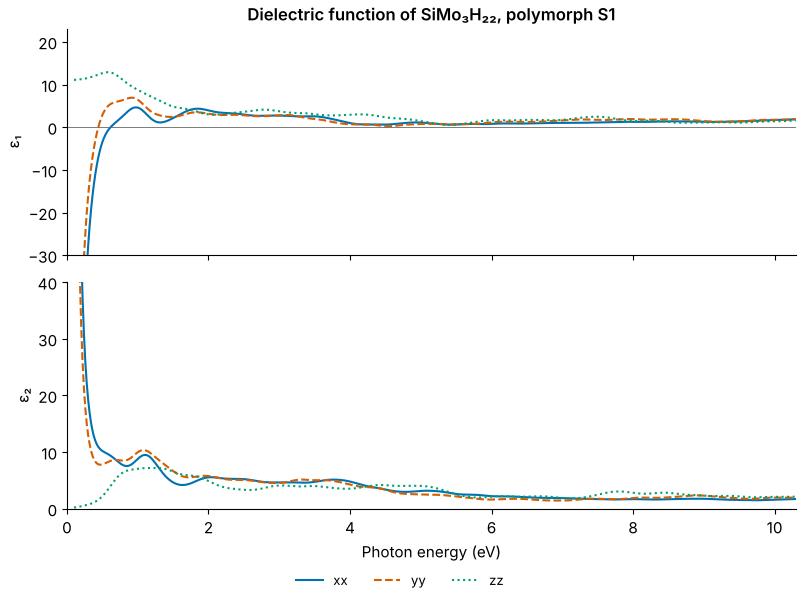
The real (top) and imaginary (bottom) diagonal parts of the dielectric tensor from independent transitions in r²SCAN+rVV10, with the free electrons' term. It is drawn from 0.1 eV, with the scales cut.

The table gives the tensor that results, in the axes above, each value as a mean over 0.02 eV. The complex index is n + ik = √ε, the absorption coefficient is α = 4πk/λ, and the reflectance face on is |(√ε − 1)/(√ε + 1)|². In the table n, k and α are those of the mean of the tensor's diagonal, and R is the mean over its three principal polarisations.

| Energy (eV) | ε₁ xx | ε₁ yy | ε₁ zz | ε₂ xx | ε₂ yy | ε₂ zz | n | k | α (1/µm) | R (%) |
| --- | --- | --- | --- | --- | --- | --- | --- | --- | --- | --- |
| 0.2 | -68.13 | -46.40 | 11.24 | 46.68 | 32.80 | 0.44 | 2.133 | 6.244 | 12.66 | 67.5 |
| 0.3 | -27.71 | -15.97 | 11.55 | 19.18 | 12.96 | 0.73 | 1.518 | 3.608 | 10.97 | 62.3 |
| 0.4 | -11.08 | -3.16 | 12.06 | 12.03 | 8.33 | 1.22 | 1.803 | 1.994 | 8.09 | 49.4 |
| 0.5 | -3.52 | 2.82 | 12.66 | 10.20 | 7.83 | 2.19 | 2.431 | 1.386 | 7.03 | 38.6 |
| 0.6 | -0.32 | 5.23 | 12.85 | 9.49 | 8.37 | 3.74 | 2.761 | 1.304 | 7.93 | 36.0 |
| 0.7 | 1.27 | 5.94 | 12.20 | 8.53 | 8.60 | 5.39 | 2.862 | 1.312 | 9.31 | 34.5 |
| 0.8 | 2.76 | 6.41 | 10.93 | 7.65 | 8.50 | 6.46 | 2.897 | 1.300 | 10.54 | 32.9 |
| 0.9 | 4.20 | 6.89 | 9.72 | 7.73 | 8.95 | 6.87 | 2.951 | 1.330 | 12.13 | 32.7 |
| 1.0 | 4.59 | 6.45 | 8.76 | 8.78 | 9.97 | 7.05 | 2.953 | 1.456 | 14.76 | 33.9 |
| 1.1 | 3.45 | 4.95 | 7.89 | 9.50 | 10.34 | 7.17 | 2.823 | 1.594 | 17.77 | 34.8 |
| 1.2 | 1.86 | 3.55 | 7.09 | 8.80 | 9.62 | 7.18 | 2.614 | 1.633 | 19.86 | 34.5 |
| 1.3 | 1.12 | 2.83 | 6.32 | 7.17 | 8.57 | 7.17 | 2.428 | 1.572 | 20.72 | 32.9 |
| 1.4 | 1.38 | 2.48 | 5.49 | 5.64 | 7.60 | 7.00 | 2.297 | 1.469 | 20.84 | 30.2 |
| 1.5 | 2.13 | 2.40 | 4.82 | 4.65 | 6.65 | 6.55 | 2.218 | 1.342 | 20.40 | 27.2 |
| 1.6 | 3.03 | 2.70 | 4.50 | 4.21 | 5.89 | 6.12 | 2.214 | 1.221 | 19.80 | 25.1 |
| 1.7 | 3.83 | 3.18 | 4.24 | 4.29 | 5.55 | 5.93 | 2.259 | 1.163 | 20.04 | 24.5 |
| 1.8 | 4.29 | 3.47 | 3.82 | 4.74 | 5.62 | 5.77 | 2.289 | 1.175 | 21.43 | 25.0 |
| 1.9 | 4.27 | 3.42 | 3.33 | 5.26 | 5.78 | 5.43 | 2.268 | 1.211 | 23.32 | 25.4 |
| 2.0 | 3.93 | 3.15 | 3.00 | 5.55 | 5.77 | 4.89 | 2.205 | 1.225 | 24.84 | 25.1 |
| 2.1 | 3.57 | 2.92 | 2.92 | 5.52 | 5.56 | 4.31 | 2.139 | 1.199 | 25.51 | 24.2 |
| 2.2 | 3.38 | 2.85 | 3.06 | 5.36 | 5.29 | 3.86 | 2.103 | 1.151 | 25.66 | 23.1 |
| 2.3 | 3.29 | 2.89 | 3.26 | 5.28 | 5.12 | 3.60 | 2.095 | 1.114 | 25.97 | 22.5 |
| 2.4 | 3.17 | 2.90 | 3.43 | 5.27 | 5.09 | 3.45 | 2.093 | 1.099 | 26.74 | 22.3 |
| 2.5 | 2.97 | 2.80 | 3.60 | 5.23 | 5.08 | 3.34 | 2.079 | 1.094 | 27.72 | 22.2 |
| 2.6 | 2.77 | 2.65 | 3.81 | 5.08 | 4.97 | 3.31 | 2.060 | 1.081 | 28.48 | 22.0 |
| 2.7 | 2.67 | 2.57 | 4.03 | 4.86 | 4.79 | 3.42 | 2.053 | 1.061 | 29.05 | 21.8 |
| 2.8 | 2.69 | 2.58 | 4.12 | 4.70 | 4.64 | 3.70 | 2.059 | 1.055 | 29.93 | 21.7 |
| 2.9 | 2.73 | 2.65 | 3.98 | 4.64 | 4.54 | 3.97 | 2.062 | 1.064 | 31.26 | 21.8 |
| 3.0 | 2.72 | 2.77 | 3.73 | 4.65 | 4.54 | 4.10 | 2.057 | 1.077 | 32.75 | 21.8 |
| 3.1 | 2.66 | 2.85 | 3.49 | 4.66 | 4.70 | 4.08 | 2.049 | 1.094 | 34.37 | 22.0 |
| 3.2 | 2.57 | 2.75 | 3.35 | 4.65 | 4.98 | 3.98 | 2.033 | 1.116 | 36.19 | 22.2 |
| 3.3 | 2.52 | 2.43 | 3.30 | 4.60 | 5.14 | 3.94 | 2.010 | 1.134 | 37.94 | 22.4 |
| 3.4 | 2.55 | 2.12 | 3.22 | 4.61 | 5.10 | 3.99 | 1.987 | 1.148 | 39.58 | 22.5 |
| 3.5 | 2.54 | 1.93 | 3.04 | 4.75 | 5.03 | 4.00 | 1.967 | 1.168 | 41.44 | 22.8 |
| 3.6 | 2.39 | 1.72 | 2.86 | 4.96 | 5.05 | 3.90 | 1.938 | 1.196 | 43.65 | 23.1 |
| 3.7 | 2.09 | 1.40 | 2.77 | 5.11 | 5.01 | 3.75 | 1.892 | 1.222 | 45.82 | 23.4 |
| 3.8 | 1.71 | 1.07 | 2.76 | 5.14 | 4.83 | 3.62 | 1.836 | 1.233 | 47.51 | 23.5 |
| 3.9 | 1.32 | 0.82 | 2.83 | 5.04 | 4.57 | 3.53 | 1.780 | 1.230 | 48.61 | 23.5 |
| 4.0 | 0.96 | 0.68 | 2.94 | 4.80 | 4.26 | 3.54 | 1.731 | 1.213 | 49.16 | 23.3 |
| 4.1 | 0.72 | 0.66 | 3.01 | 4.45 | 3.99 | 3.66 | 1.697 | 1.189 | 49.43 | 23.0 |
| 4.2 | 0.64 | 0.68 | 2.99 | 4.11 | 3.84 | 3.85 | 1.677 | 1.173 | 49.95 | 22.7 |
| 4.3 | 0.62 | 0.61 | 2.85 | 3.86 | 3.78 | 4.05 | 1.657 | 1.176 | 51.24 | 22.6 |
| 4.4 | 0.60 | 0.42 | 2.59 | 3.64 | 3.65 | 4.18 | 1.614 | 1.184 | 52.82 | 22.7 |
| 4.5 | 0.60 | 0.25 | 2.31 | 3.38 | 3.35 | 4.16 | 1.555 | 1.168 | 53.27 | 22.2 |
| 4.6 | 0.70 | 0.27 | 2.13 | 3.15 | 2.97 | 4.07 | 1.514 | 1.122 | 52.32 | 21.0 |
| 4.7 | 0.86 | 0.43 | 2.02 | 3.01 | 2.72 | 4.02 | 1.506 | 1.079 | 51.40 | 19.7 |
| 4.8 | 1.01 | 0.59 | 1.89 | 2.98 | 2.61 | 4.03 | 1.513 | 1.059 | 51.54 | 19.0 |
| 4.9 | 1.11 | 0.69 | 1.70 | 3.04 | 2.56 | 4.05 | 1.515 | 1.061 | 52.71 | 18.8 |
| 5.0 | 1.08 | 0.75 | 1.44 | 3.14 | 2.52 | 4.03 | 1.500 | 1.076 | 54.54 | 19.0 |
| 5.1 | 0.96 | 0.78 | 1.14 | 3.18 | 2.50 | 3.92 | 1.466 | 1.090 | 56.36 | 19.2 |
| 5.2 | 0.82 | 0.77 | 0.84 | 3.13 | 2.47 | 3.69 | 1.416 | 1.093 | 57.63 | 19.3 |
| 5.3 | 0.68 | 0.72 | 0.62 | 3.01 | 2.42 | 3.35 | 1.355 | 1.079 | 57.94 | 19.1 |
| 5.4 | 0.60 | 0.67 | 0.55 | 2.81 | 2.30 | 2.94 | 1.295 | 1.036 | 56.71 | 18.2 |
| 5.5 | 0.63 | 0.67 | 0.62 | 2.61 | 2.17 | 2.55 | 1.258 | 0.971 | 54.15 | 16.7 |
| 5.6 | 0.73 | 0.69 | 0.80 | 2.51 | 2.03 | 2.25 | 1.249 | 0.907 | 51.50 | 15.0 |
| 5.7 | 0.77 | 0.72 | 1.03 | 2.49 | 1.89 | 2.05 | 1.254 | 0.855 | 49.39 | 13.7 |
| 5.8 | 0.73 | 0.82 | 1.29 | 2.44 | 1.73 | 1.97 | 1.266 | 0.809 | 47.57 | 12.7 |
| 5.9 | 0.72 | 0.97 | 1.52 | 2.33 | 1.63 | 2.01 | 1.290 | 0.771 | 46.12 | 11.9 |
| 6.0 | 0.78 | 1.12 | 1.64 | 2.22 | 1.62 | 2.13 | 1.321 | 0.752 | 45.75 | 11.5 |
| 6.1 | 0.86 | 1.23 | 1.62 | 2.18 | 1.66 | 2.22 | 1.343 | 0.752 | 46.50 | 11.5 |
| 6.2 | 0.88 | 1.28 | 1.57 | 2.18 | 1.71 | 2.21 | 1.348 | 0.755 | 47.45 | 11.6 |
| 6.3 | 0.86 | 1.28 | 1.59 | 2.16 | 1.76 | 2.14 | 1.344 | 0.751 | 47.94 | 11.5 |
| 6.4 | 0.85 | 1.24 | 1.66 | 2.09 | 1.75 | 2.12 | 1.341 | 0.741 | 48.05 | 11.3 |
| 6.5 | 0.87 | 1.21 | 1.71 | 2.02 | 1.69 | 2.14 | 1.339 | 0.728 | 47.97 | 11.0 |
| 6.6 | 0.91 | 1.23 | 1.71 | 1.96 | 1.59 | 2.18 | 1.339 | 0.714 | 47.76 | 10.7 |
| 6.7 | 0.95 | 1.30 | 1.67 | 1.92 | 1.51 | 2.19 | 1.341 | 0.700 | 47.50 | 10.3 |
| 6.8 | 0.99 | 1.40 | 1.62 | 1.91 | 1.46 | 2.14 | 1.343 | 0.684 | 47.16 | 10.0 |
| 6.9 | 0.99 | 1.50 | 1.62 | 1.90 | 1.45 | 2.02 | 1.346 | 0.665 | 46.48 | 9.7 |
| 7.0 | 0.99 | 1.60 | 1.71 | 1.88 | 1.45 | 1.89 | 1.358 | 0.640 | 45.44 | 9.3 |
| 7.1 | 0.99 | 1.70 | 1.89 | 1.83 | 1.48 | 1.83 | 1.383 | 0.619 | 44.58 | 9.2 |
| 7.2 | 1.01 | 1.79 | 2.10 | 1.79 | 1.57 | 1.86 | 1.418 | 0.613 | 44.74 | 9.3 |
| 7.3 | 1.04 | 1.81 | 2.29 | 1.75 | 1.69 | 1.99 | 1.450 | 0.624 | 46.18 | 9.7 |
| 7.4 | 1.07 | 1.75 | 2.42 | 1.72 | 1.76 | 2.20 | 1.470 | 0.644 | 48.32 | 10.2 |
| 7.5 | 1.10 | 1.69 | 2.46 | 1.69 | 1.76 | 2.48 | 1.482 | 0.667 | 50.68 | 10.5 |
| 7.6 | 1.14 | 1.69 | 2.36 | 1.67 | 1.71 | 2.77 | 1.485 | 0.690 | 53.14 | 10.8 |
| 7.7 | 1.18 | 1.74 | 2.13 | 1.65 | 1.67 | 2.98 | 1.479 | 0.710 | 55.42 | 11.0 |
| 7.8 | 1.22 | 1.84 | 1.84 | 1.65 | 1.69 | 3.05 | 1.469 | 0.724 | 57.25 | 11.2 |
| 7.9 | 1.26 | 1.91 | 1.59 | 1.67 | 1.78 | 2.97 | 1.458 | 0.734 | 58.79 | 11.4 |
| 8.0 | 1.25 | 1.90 | 1.46 | 1.69 | 1.91 | 2.81 | 1.444 | 0.740 | 60.01 | 11.5 |
| 8.1 | 1.24 | 1.82 | 1.46 | 1.68 | 1.97 | 2.68 | 1.431 | 0.737 | 60.49 | 11.3 |
| 8.2 | 1.25 | 1.76 | 1.52 | 1.64 | 1.95 | 2.66 | 1.429 | 0.728 | 60.53 | 11.1 |
| 8.3 | 1.31 | 1.78 | 1.52 | 1.62 | 1.92 | 2.74 | 1.437 | 0.729 | 61.31 | 11.1 |
| 8.4 | 1.35 | 1.82 | 1.40 | 1.65 | 1.94 | 2.83 | 1.441 | 0.742 | 63.21 | 11.5 |
| 8.5 | 1.38 | 1.86 | 1.20 | 1.69 | 2.01 | 2.81 | 1.432 | 0.757 | 65.18 | 11.8 |
| 8.6 | 1.37 | 1.86 | 1.07 | 1.72 | 2.10 | 2.67 | 1.420 | 0.762 | 66.43 | 12.0 |
| 8.7 | 1.36 | 1.82 | 1.05 | 1.74 | 2.21 | 2.52 | 1.412 | 0.764 | 67.40 | 12.0 |
| 8.8 | 1.34 | 1.72 | 1.07 | 1.76 | 2.31 | 2.44 | 1.405 | 0.772 | 68.84 | 12.0 |
| 8.9 | 1.31 | 1.57 | 1.07 | 1.77 | 2.35 | 2.39 | 1.389 | 0.781 | 70.47 | 12.1 |
| 9.0 | 1.27 | 1.42 | 1.07 | 1.76 | 2.32 | 2.31 | 1.364 | 0.781 | 71.22 | 12.0 |
| 9.1 | 1.23 | 1.30 | 1.11 | 1.71 | 2.21 | 2.25 | 1.343 | 0.766 | 70.61 | 11.6 |
| 9.2 | 1.24 | 1.27 | 1.17 | 1.65 | 2.08 | 2.24 | 1.335 | 0.746 | 69.53 | 11.1 |
| 9.3 | 1.27 | 1.29 | 1.16 | 1.60 | 1.98 | 2.27 | 1.333 | 0.732 | 69.02 | 10.8 |
| 9.4 | 1.31 | 1.32 | 1.10 | 1.57 | 1.91 | 2.26 | 1.328 | 0.721 | 68.66 | 10.6 |
| 9.5 | 1.34 | 1.37 | 1.07 | 1.55 | 1.83 | 2.17 | 1.322 | 0.699 | 67.35 | 10.1 |
| 9.6 | 1.39 | 1.46 | 1.11 | 1.51 | 1.76 | 2.07 | 1.330 | 0.669 | 65.13 | 9.6 |
| 9.7 | 1.47 | 1.59 | 1.21 | 1.49 | 1.76 | 2.02 | 1.357 | 0.646 | 63.56 | 9.2 |
| 9.8 | 1.56 | 1.70 | 1.31 | 1.51 | 1.83 | 2.03 | 1.391 | 0.643 | 63.92 | 9.3 |
| 9.9 | 1.63 | 1.73 | 1.36 | 1.55 | 1.93 | 2.08 | 1.414 | 0.654 | 65.67 | 9.7 |
| 10.0 | 1.68 | 1.71 | 1.38 | 1.60 | 1.97 | 2.10 | 1.425 | 0.664 | 67.25 | 9.9 |
| 10.1 | 1.72 | 1.72 | 1.41 | 1.63 | 1.96 | 2.10 | 1.435 | 0.662 | 67.78 | 9.9 |
| 10.2 | 1.79 | 1.79 | 1.49 | 1.67 | 1.95 | 2.10 | 1.455 | 0.655 | 67.75 | 9.9 |
| 10.5 | 2.05 | 2.15 | 1.80 | 1.85 | 2.22 | 2.39 | 1.572 | 0.685 | 72.92 | 11.3 |
| 11.0 | 2.02 | 1.89 | 1.36 | 3.22 | 3.64 | 3.59 | 1.683 | 1.035 | 115.39 | 18.7 |
| 11.5 | 0.57 | 0.06 | -0.04 | 3.40 | 3.76 | 3.49 | 1.370 | 1.296 | 151.07 | 25.0 |
| 12.0 | -0.40 | -0.73 | -0.68 | 2.80 | 2.62 | 2.49 | 1.025 | 1.286 | 156.40 | 28.9 |
| 12.5 | -0.42 | -0.49 | -0.58 | 1.99 | 1.93 | 1.85 | 0.862 | 1.114 | 141.19 | 26.8 |
| 13.0 | -0.39 | -0.42 | -0.47 | 1.52 | 1.45 | 1.38 | 0.736 | 0.983 | 129.57 | 26.1 |
| 13.5 | -0.18 | -0.07 | -0.16 | 1.13 | 1.21 | 1.20 | 0.725 | 0.814 | 111.31 | 20.3 |
| 14.0 | 0.09 | -0.02 | -0.07 | 1.08 | 1.20 | 1.14 | 0.756 | 0.755 | 107.09 | 17.2 |
| 14.5 | 0.18 | 0.02 | -0.01 | 1.09 | 1.12 | 1.07 | 0.761 | 0.718 | 105.57 | 15.9 |
| 15.0 | 0.17 | 0.02 | 0.00 | 1.04 | 1.02 | 0.97 | 0.732 | 0.687 | 104.52 | 15.8 |
| 15.5 | 0.18 | 0.06 | 0.03 | 1.01 | 0.91 | 0.88 | 0.717 | 0.651 | 102.20 | 15.1 |
| 16.0 | 0.14 | 0.15 | 0.11 | 0.93 | 0.82 | 0.79 | 0.703 | 0.601 | 97.44 | 13.8 |
| 16.5 | 0.18 | 0.20 | 0.19 | 0.85 | 0.80 | 0.73 | 0.709 | 0.560 | 93.61 | 12.3 |
| 17.0 | 0.19 | 0.19 | 0.22 | 0.80 | 0.79 | 0.76 | 0.709 | 0.550 | 94.82 | 12.0 |
| 17.5 | 0.19 | 0.19 | 0.21 | 0.73 | 0.72 | 0.69 | 0.685 | 0.522 | 92.54 | 11.9 |
| 18.0 | 0.20 | 0.20 | 0.20 | 0.68 | 0.63 | 0.67 | 0.667 | 0.494 | 90.16 | 11.8 |
| 18.5 | 0.20 | 0.23 | 0.22 | 0.61 | 0.59 | 0.59 | 0.652 | 0.457 | 85.73 | 11.2 |
| 19.0 | 0.22 | 0.26 | 0.23 | 0.54 | 0.54 | 0.54 | 0.643 | 0.419 | 80.68 | 10.6 |
| 19.5 | 0.25 | 0.28 | 0.26 | 0.48 | 0.53 | 0.50 | 0.644 | 0.391 | 77.27 | 9.8 |
| 20.0 | 0.28 | 0.27 | 0.28 | 0.44 | 0.48 | 0.44 | 0.636 | 0.356 | 72.20 | 9.2 |
| 20.5 | 0.30 | 0.29 | 0.31 | 0.39 | 0.43 | 0.41 | 0.635 | 0.322 | 66.85 | 8.5 |
| 21.0 | 0.33 | 0.30 | 0.32 | 0.35 | 0.38 | 0.38 | 0.632 | 0.291 | 61.89 | 8.0 |
| 21.5 | 0.36 | 0.33 | 0.35 | 0.31 | 0.32 | 0.33 | 0.639 | 0.250 | 54.47 | 7.0 |
| 22.0 | 0.40 | 0.36 | 0.38 | 0.27 | 0.28 | 0.29 | 0.653 | 0.214 | 47.81 | 6.0 |
| 22.5 | 0.45 | 0.41 | 0.41 | 0.25 | 0.25 | 0.28 | 0.676 | 0.191 | 43.53 | 5.0 |
| 23.0 | 0.48 | 0.43 | 0.42 | 0.25 | 0.23 | 0.26 | 0.691 | 0.177 | 41.19 | 4.4 |
| 23.5 | 0.49 | 0.47 | 0.44 | 0.24 | 0.22 | 0.23 | 0.704 | 0.164 | 39.10 | 3.9 |

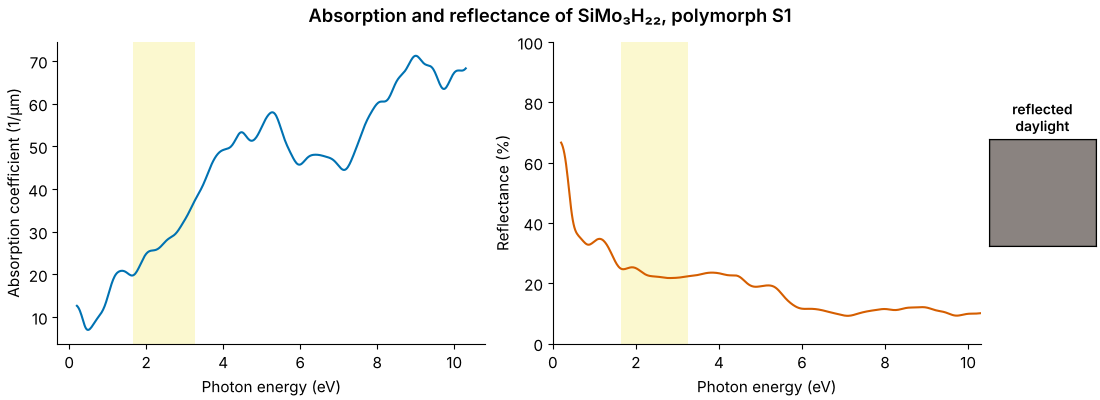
The absorption coefficient of the mean permittivity (left), and the reflectance face on as a mean over polarisations, smoothed by 0.05 eV (middle). Yellow marks the visible range. The square is the colour of reflected daylight.

Reflected daylight has the CIELAB coordinates L* 55, a* 2, b* 2, which is grey.

These are the most prominent peaks of the mean ε₂ between bands below 10 eV, after smoothing by 0.1 eV.

| Energy (eV) | ε₂ |
| --- | --- |
| 1.10 | 8.45 |
| 8.76 | 2.16 |

#### Energy loss and films

A fast electron loses energy in proportion to −Im(1/ε), which peaks at a plasmon, where ε₁ passes through zero. A peak at which ε₁ stays far from zero comes from transitions between bands, and the main plasmon can lie above the range shown. Local fields, which are left out, move such peaks.

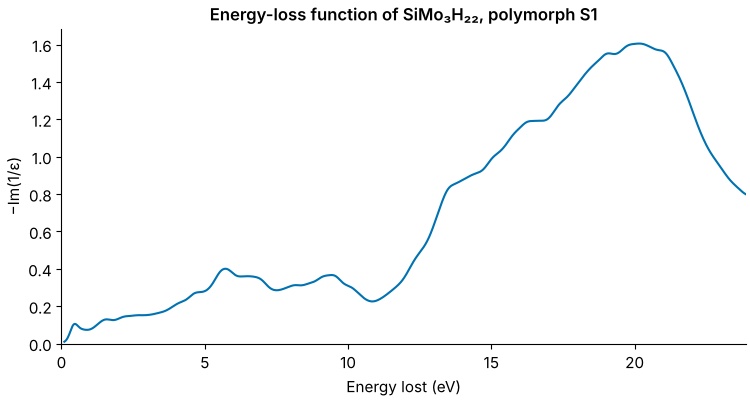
The loss function of the mean permittivity, as fast electrons would see it at small angles, smoothed by 0.1 eV.

| Peak (eV) | −Im(1/ε) | ε₁ there | ε₂ there |
| --- | --- | --- | --- |
| 5.72 | 0.40 | 0.86 | 2.12 |
| 20.16 | 1.61 | 0.28 | 0.44 |

A free-standing film of thickness d passes the share |(1 − r²) e^(iδ) / (1 − r² e^(2iδ))|² of the light, with r = (√ε − 1)/(√ε + 1) and δ = 2π √ε d/λ. The table gives it in %, for the mean permittivity.

| Wavelength (nm) | 5 nm | 20 nm | 50 nm |
| --- | --- | --- | --- |
| 193 | 74.2 | 36.5 | 9.5 |
| 248 | 68.9 | 29.5 | 6.6 |
| 355 | 68.9 | 30.7 | 10.1 |
| 405 | 72.4 | 34.9 | 13.8 |
| 486 | 76.0 | 39.7 | 17.3 |
| 589 | 77.3 | 41.7 | 18.5 |
| 656 | 77.9 | 42.5 | 19.4 |
| 1064 | 78.2 | 42.9 | 19.2 |
| 1550 | 86.1 | 57.2 | 30.6 |
| 2500 | 92.0 | 72.9 | 49.0 |

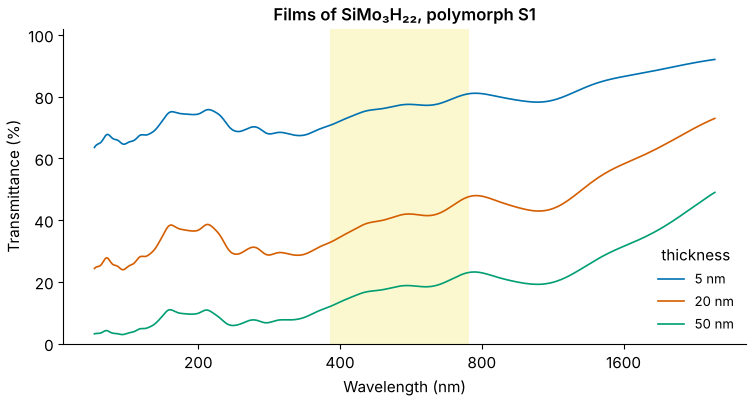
The transmittance of free-standing films of fine grains. Yellow marks the visible range.

#### Error bars

Each value was found again on each mesh alone. Its error bar is their standard deviation. The meshes are close to each other, and all have the same count along a₃, so that covers only part of the sampling's error, and not the smearing, the functional or the assumed damping.

|  | Value | 12×7×2 | 13×8×2 | 14×8×2 | ± |
| --- | --- | --- | --- | --- | --- |
| Plasma edge along x, where ε₁ first rises through zero (eV) | 0.62 | 0.68 | 0.62 | 0.56 | 0.06 |
| Plasma edge along y, where ε₁ first rises through zero (eV) | 0.44 | 0.45 | 0.44 | 0.44 | 0.01 |
| Plasma energy of the free electrons, as a root mean square (eV) | 1.55 | 1.59 | 1.56 | 1.51 | 0.04 |
| Greatest principal plasma energy (eV) | 2.04 | 2.12 | 2.06 | 1.95 | 0.08 |
| Reflectance at 193 nm (%) | 11.2 | 11.3 | 11.3 | 11.1 | 0.1 |
| Reflectance at 450 nm (%) | 21.7 | 21.8 | 21.7 | 21.7 | 0.0 |
| Reflectance at 589 nm (%) | 24.1 | 23.7 | 24.5 | 24.1 | 0.4 |
| Reflectance at 1550 nm (%) | 32.9 | 32.4 | 33.3 | 33.0 | 0.5 |

#### Limits

The filling is smeared by 0.2 eV, which lowers the plasma energy of a band not much wider than that. The error bars don't cover it.

Along an axis with only two k-points symmetry can cancel the velocity, so VASP's plasma energy along it is probably too low, and a value near zero isn't a result.

n, k, α, the loss function and the films use the plain mean of ε, which is rough wherever ε₁ has unlike signs along the axes.



Further known sources of error: the limited number of empty bands.

